# Simulated properties of Ga2Sb5F21, polymorph S1

The nominal charges in Ga2Sb5F21 are Ga +3, Sb +3 and F -1. A structure search gave the polymorphs and their orderings their names. “The learned potential” is the interatomic potential of that search. Our DFT code, like VASP, is a plane-wave DFT code. These logs supplement a report on the compound, whose other calculations supply the inputs that aren't derived here.

S1, an ordered state, as relaxed in r²SCAN+rVV10 with no U, in fractional coordinates:
P1; a 4.683, b 8.693, c 10.336, α 95.1, β 90.0, γ 105.6
Ga 0.120 0.588 0.558
Ga 0.544 0.435 0.775
Sb 0.637 0.873 0.327
Sb 0.247 0.011 0.666
Sb 0.154 0.670 0.022
Sb 0.495 0.353 0.310
Sb 0.776 0.149 0.006
F 0.926 0.484 0.100
F 0.946 0.012 0.795
F 0.016 0.761 0.652
F 0.439 0.985 0.923
F 0.454 0.539 0.232
F 0.295 0.444 0.911
F 0.474 0.247 0.086
F 0.423 0.753 0.486
F 0.237 0.776 0.247
F 0.275 0.427 0.468
F 0.079 0.243 0.263
F 0.683 0.270 0.846
F 0.847 0.780 0.069
F 0.616 0.011 0.166
F 0.860 0.596 0.864
F 0.861 0.578 0.421
F 0.465 0.037 0.409
F 0.946 0.010 0.536
F 0.394 0.589 0.695
F 0.267 0.262 0.680
F 0.817 0.433 0.637
Ga has 6 F at 1.84–1.93 Å; Sb has 3 or 4 F at 1.92–2.15 Å.
By those neighbours, the Ga polyhedra share corners with one another and form chains; the Sb polyhedra share corners with one another and form isolated groups. All the bonds between cations and anions together form a three-dimensional network.

A calculation below may use another cell or other axes, or relax the structure again.

## Charges and bonding of Ga2Sb5F21 in polymorph S1

It is one ordered structure, in space group C2.

Bader's analysis divides space at the surfaces across which the electron density has no gradient, so that each nucleus has a basin. The basins were found in the density of all electrons, rebuilt from the projector-augmented waves, with the weights of Yu and Trinkle in critic2. The smooth valence density was then added up in them, since a grid can't resolve the cusps at the nuclei.

The cell has 28 atoms, and these vectors in Å, which fix the axes x, y and z and all fractional coordinates: a₁ = (4.6826, -0.0036, 0.0006); a₂ = (-2.3401, 8.3745, -0.0549); a₃ = (0.0000, -0.8803, 10.2986). The density is that of r²SCAN+rVV10 in VASP at 600 eV, on a 5×3×3 mesh of k-points, and is tabulated on a grid of 80×150×180 points.

```
       N       E                     dE             d eps       ncg     rms          rms(c)
DAV:   1    -0.280185077388E+03   -0.28019E+03   -0.59705E+00 13136   0.324E+01    0.246E+00
DAV:   2    -0.280144306707E+03    0.40771E-01   -0.80903E-01 12848   0.143E+01    0.117E+00
DAV:   3    -0.280151326480E+03   -0.70198E-02   -0.22381E-01 13528   0.629E+00    0.974E-01
DAV:   4    -0.280155177587E+03   -0.38511E-02   -0.45680E-02 13456   0.201E+00    0.109E+00
DAV:   5    -0.280156401739E+03   -0.12242E-02   -0.12382E-02 13792   0.755E-01    0.153E+00
DAV:   6    -0.280156904231E+03   -0.50249E-03   -0.11384E-02 13056   0.121E+00    0.959E-01
DAV:   7    -0.280157052674E+03   -0.14844E-03   -0.53799E-03 13784   0.584E-01    0.846E-01
DAV:   8    -0.280157138941E+03   -0.86267E-04   -0.24802E-03 11832   0.265E-01    0.830E-01
DAV:   9    -0.280157178201E+03   -0.39260E-04   -0.13312E-03 12320   0.177E-01    0.807E-01
DAV:  10    -0.280157159461E+03    0.18740E-04   -0.78951E-04 11544   0.139E-01    0.771E-01
DAV:  11    -0.280156683610E+03    0.47585E-03   -0.83893E-04 10936   0.183E-01    0.354E-01
DAV:  12    -0.280156701873E+03   -0.18263E-04   -0.46035E-04 10768   0.154E-01    0.414E-01
DAV:  13    -0.280156591662E+03    0.11021E-03   -0.26792E-04  9576   0.811E-02    0.381E-01
DAV:  14    -0.280156473219E+03    0.11844E-03   -0.17139E-04  9208   0.910E-02    0.306E-01
DAV:  15    -0.280156016717E+03    0.45650E-03   -0.28825E-04  9784   0.101E-01    0.694E-02
DAV:  16    -0.280155968042E+03    0.48676E-04   -0.12725E-04  8984   0.893E-02    0.482E-02
DAV:  17    -0.280155909945E+03    0.58097E-04   -0.65360E-05  7208   0.516E-02    0.463E-02
DAV:  18    -0.280155844396E+03    0.65549E-04   -0.31745E-05  6312   0.640E-02    0.133E-02
DAV:  19    -0.280155851146E+03   -0.67507E-05   -0.15810E-05  6096   0.438E-02
   1 F= -.28015585E+03 E0= -.28015585E+03  d E =-.281608E-11
```

This is critic2's table, with the atoms in order of atomic number. Volumes are in bohr³, each of 0.14818 Å³. The last column has the valence electrons in each basin, and the columns cp, ncp and mult, which label the sites, aren't used. Nor are Pop and Lap, the sums of the whole density and its Laplacian, which the cusps spoil.

```
* Integrated atomic properties
# Integrable properties 1 to 4
# Id   cp   ncp   Name  Z   mult     Volume            Pop             Lap          electrons
  1    1    1      F    9   --   9.28393640E+01  9.71081863E+00  5.69574831E-02  7.72837985E+00
  2    2    2      F    9   --   1.04839419E+02  9.74326325E+00 -5.81764628E-02  7.73951936E+00
  3    3    3      F    9   --   9.34779719E+01  9.71477187E+00 -2.05619471E+00  7.74738706E+00
  4    4    4      F    9   --   1.04620075E+02  9.77890104E+00  2.56487526E-02  7.74781954E+00
  5    5    5      F    9   --   9.23265858E+01  9.78399706E+00 -4.01346742E-01  7.72618324E+00
  6    6    6      F    9   --   9.50033792E+01  9.79394297E+00 -6.15397943E-02  7.76055799E+00
  7    7    7      F    9   --   8.87377915E+01  9.73882628E+00  1.12994704E-02  7.74023139E+00
  8    8    8      F    9   --   8.94797292E+01  9.74031834E+00  1.64519384E-01  7.77197098E+00
  9    9    9      F    9   --   8.92780280E+01  9.72465578E+00 -2.18927568E-01  7.74341398E+00
  10   10   10     F    9   --   9.21449122E+01  9.79453960E+00 -6.86251402E-02  7.75497228E+00
  11   11   11     F    9   --   1.06761709E+02  9.74031521E+00 -1.25371454E+00  7.75499222E+00
  12   12   12     F    9   --   8.91695840E+01  9.74876539E+00  1.77780649E-02  7.76953331E+00
  13   13   13     F    9   --   1.05853836E+02  9.72349287E+00 -1.25801830E-01  7.75104076E+00
  14   14   14     F    9   --   9.06733521E+01  9.77027949E+00 -1.71353378E-03  7.77844214E+00
  15   15   15     F    9   --   9.24611969E+01  9.72529646E+00  5.19532148E-02  7.75768045E+00
  16   16   16     F    9   --   9.52986832E+01  9.75211932E+00  3.39420035E-02  7.76247778E+00
  17   17   17     F    9   --   1.04045411E+02  9.72771911E+00  1.40290349E-02  7.74477156E+00
  18   18   18     F    9   --   1.05398002E+02  9.70690620E+00 -6.05516942E-02  7.74079674E+00
  19   19   19     F    9   --   9.67333155E+01  9.72381680E+00 -4.64592270E-04  7.74735483E+00
  20   20   20     F    9   --   9.37618089E+01  9.70876316E+00  2.61444111E-02  7.74906361E+00
  21   21   21     F    9   --   9.71284444E+01  9.73694413E+00 -2.27782767E-02  7.74903522E+00
  22   22   22     Ga   31  --   4.44351354E+01  2.77937354E+01 -4.57727358E-02  1.07970653E+01
  23   23   23     Ga   31  --   4.44188141E+01  2.78098464E+01 -1.10445277E-02  1.07968842E+01
  24   24   24     Sb   51  --   1.21223202E+02  5.46200102E+01  2.11514270E+00  1.27149679E+01
  25   25   25     Sb   51  --   1.27347605E+02  4.77642313E+01  1.97008895E+00  1.27458958E+01
  26   26   26     Sb   51  --   1.22351954E+02  4.73155805E+01  2.53458032E-01  1.27331467E+01
  27   27   27     Sb   51  --   1.21910694E+02  4.74047994E+01 -2.40338645E-01  1.27302632E+01
  28   28   28     Sb   51  --   1.21534667E+02  4.76826176E+01 -1.13970711E-01  1.27161574E+01
------------------------------------------------------------------------------------------------
  Sum                            2.72325467E+03  5.04979274E+02  1.74690817E-12  2.48000005E+02
```

critic2 took 7.0 s, reading the grids included, with 16 threads (AMD EPYC).

The basins hold 248.000 of the cell's 248 valence electrons, and fill 403.54 of its 403.54 Å³. An atom's charge is the valence count that the calculation gives it, less the electrons N in its basin. Its radius is that of a sphere of the basin's volume.

| Site | Atoms | Fractional position | Valence | N | Charge (e) | Volume (Å³) | Radius (Å) |
| --- | --- | --- | --- | --- | --- | --- | --- |
| Ga1 | 1 | 0.532 0.412 0.442 | 13 | 10.797 | +2.203 | 6.58 | 1.16 |
| Ga2 | 1 | 0.109 0.565 0.225 | 13 | 10.797 | +2.203 | 6.58 | 1.16 |
| Sb1 | 1 | 0.764 0.127 0.673 | 15 | 12.715 | +2.285 | 17.96 | 1.62 |
| Sb2 | 1 | 0.235 0.989 0.334 | 15 | 12.746 | +2.254 | 18.87 | 1.65 |
| Sb3 | 1 | 0.484 0.330 0.978 | 15 | 12.733 | +2.267 | 18.13 | 1.63 |
| Sb4 | 1 | 0.142 0.647 0.690 | 15 | 12.730 | +2.270 | 18.07 | 1.63 |
| Sb5 | 1 | 0.627 0.851 0.994 | 15 | 12.716 | +2.284 | 18.01 | 1.63 |
| F1 | 1 | 0.443 0.516 0.900 | 7 | 7.728 | -0.728 | 13.76 | 1.49 |
| F2 | 1 | 0.934 0.988 0.205 | 7 | 7.739 | -0.739 | 15.54 | 1.55 |
| F3 | 1 | 0.256 0.239 0.348 | 7 | 7.747 | -0.747 | 13.85 | 1.49 |
| F4 | 1 | 0.453 0.015 0.077 | 7 | 7.748 | -0.748 | 15.50 | 1.55 |
| F5 | 1 | 0.915 0.461 0.768 | 7 | 7.726 | -0.726 | 13.68 | 1.48 |
| F6 | 1 | 0.850 0.556 0.089 | 7 | 7.761 | -0.761 | 14.08 | 1.50 |
| F7 | 1 | 0.227 0.753 0.914 | 7 | 7.740 | -0.740 | 13.15 | 1.46 |
| F8 | 1 | 0.670 0.247 0.514 | 7 | 7.772 | -0.772 | 13.26 | 1.47 |
| F9 | 1 | 0.462 0.224 0.753 | 7 | 7.743 | -0.743 | 13.23 | 1.47 |
| F10 | 1 | 0.848 0.573 0.532 | 7 | 7.755 | -0.755 | 13.65 | 1.48 |
| F11 | 1 | 0.836 0.757 0.737 | 7 | 7.755 | -0.755 | 15.82 | 1.56 |
| F12 | 1 | 0.413 0.730 0.154 | 7 | 7.769 | -0.769 | 13.21 | 1.47 |
| F13 | 1 | 0.067 0.220 0.931 | 7 | 7.751 | -0.751 | 15.69 | 1.55 |
| F14 | 1 | 0.605 0.989 0.834 | 7 | 7.778 | -0.778 | 13.44 | 1.47 |
| F15 | 1 | 0.264 0.404 0.136 | 7 | 7.758 | -0.758 | 13.70 | 1.48 |
| F16 | 1 | 0.283 0.422 0.579 | 7 | 7.763 | -0.763 | 14.12 | 1.50 |
| F17 | 1 | 0.428 0.963 0.591 | 7 | 7.745 | -0.745 | 15.42 | 1.54 |
| F18 | 1 | 0.935 0.990 0.464 | 7 | 7.741 | -0.741 | 15.62 | 1.55 |
| F19 | 1 | 0.805 0.411 0.305 | 7 | 7.747 | -0.747 | 14.33 | 1.51 |
| F20 | 1 | 0.005 0.738 0.320 | 7 | 7.749 | -0.749 | 13.89 | 1.49 |
| F21 | 1 | 0.383 0.567 0.363 | 7 | 7.749 | -0.749 | 14.39 | 1.51 |

For an error bar the charges were found again in r²SCAN with lighter settings: 500 eV, a 2×1×1 mesh, a grid of 72×120×144 points and no rVV10.

```
* Integrated atomic properties
# Integrable properties 1 to 4
# Id   cp   ncp   Name  Z   mult     Volume            Pop             Lap          electrons
  1    1    1      F    9   --   9.26795278E+01  9.72680117E+00 -7.17609729E-01  7.72702170E+00
  2    2    2      F    9   --   1.04898694E+02  9.65342518E+00 -2.46632370E-01  7.74135626E+00
  3    3    3      F    9   --   9.32770812E+01  9.72627453E+00 -1.64606713E+00  7.74547972E+00
  4    4    4      F    9   --   1.04593425E+02  9.77703171E+00 -6.91299885E-01  7.74692079E+00
  5    5    5      F    9   --   9.21371777E+01  9.66223864E+00  4.49075888E-02  7.72419241E+00
  6    6    6      F    9   --   9.52471192E+01  9.74011929E+00 -2.74431956E-01  7.76176232E+00
  7    7    7      F    9   --   8.88683005E+01  9.67595806E+00  6.55223001E-01  7.74092706E+00
  8    8    8      F    9   --   8.92882402E+01  9.77219699E+00 -3.81521049E-01  7.77087220E+00
  9    9    9      F    9   --   8.93379948E+01  9.70357553E+00  1.34912049E-01  7.74371001E+00
  10   10   10     F    9   --   9.21652711E+01  9.72557604E+00  6.30213117E-02  7.75471647E+00
  11   11   11     F    9   --   1.06966324E+02  9.79444104E+00  1.66269711E+00  7.75566729E+00
  12   12   12     F    9   --   8.89644983E+01  9.74957553E+00  5.26558097E-02  7.76875522E+00
  13   13   13     F    9   --   1.06433898E+02  9.74237534E+00 -1.02417413E-01  7.75344730E+00
  14   14   14     F    9   --   9.00204096E+01  9.75907762E+00  8.36535658E-01  7.77702473E+00
  15   15   15     F    9   --   9.20730686E+01  9.68371305E+00  1.09657779E-01  7.75661368E+00
  16   16   16     F    9   --   9.54446917E+01  9.68912896E+00  7.54718203E-02  7.76266372E+00
  17   17   17     F    9   --   1.03948034E+02  9.72773097E+00  3.74970335E-01  7.74397018E+00
  18   18   18     F    9   --   1.05445847E+02  9.70727793E+00 -4.79468204E-01  7.74201604E+00
  19   19   19     F    9   --   9.69315633E+01  9.78052257E+00 -7.74122341E-02  7.74780177E+00
  20   20   20     F    9   --   9.34221820E+01  9.71493848E+00 -4.50363468E-01  7.74791162E+00
  21   21   21     F    9   --   9.71159624E+01  9.74252384E+00  2.27176577E-01  7.74812853E+00
  22   22   22     Ga   31  --   4.45783100E+01  2.73214071E+01  6.56937364E-02  1.07991072E+01
  23   23   23     Ga   31  --   4.45899716E+01  2.78026153E+01  2.72339640E-01  1.07992433E+01
  24   24   24     Sb   51  --   1.21378040E+02  5.27407093E+01 -1.70172372E+00  1.27159358E+01
  25   25   25     Sb   51  --   1.27493614E+02  4.78797759E+01  2.17595839E+00  1.27453330E+01
  26   26   26     Sb   51  --   1.22162459E+02  4.72129295E+01  6.59805938E-01  1.27321021E+01
  27   27   27     Sb   51  --   1.22027445E+02  4.65197815E+01  1.92287233E-01  1.27310232E+01
  28   28   28     Sb   51  --   1.21765517E+02  5.43526301E+01 -8.34366817E-01  1.27163099E+01
------------------------------------------------------------------------------------------------
  Sum                            2.72325467E+03  5.08084351E+02 -1.93561833E-11  2.48000013E+02
```

critic2 took 2.5 s, reading the grids included, with 16 threads (Intel(R) Xeon(R) Processor).

Then they were found with those settings in the hybrid HSE06.

```
       N       E                     dE             d eps       ncg     rms          rms(c)
DAV:   1    -0.168894700782E+03   -0.16889E+03   -0.34302E+00   840   0.140E+01    0.891E-01
DAV:   2    -0.168969493625E+03   -0.74793E-01   -0.61307E-01  1140   0.490E+00    0.166E+00
DAV:   3    -0.168971572298E+03   -0.20787E-02   -0.10811E-02  1080   0.573E-01    0.140E+00
DAV:   4    -0.168971621391E+03   -0.49093E-04   -0.15357E-03   720   0.278E-01    0.112E+00
DAV:   5    -0.168971741056E+03   -0.11966E-03   -0.36089E-04   480   0.201E-01    0.848E-01
DAV:   6    -0.168971867692E+03   -0.12664E-03   -0.33920E-04   480   0.247E-01    0.639E-01
DAV:   7    -0.168971977090E+03   -0.10940E-03   -0.30633E-04   480   0.272E-01    0.482E-01
DAV:   8    -0.168972078475E+03   -0.10139E-03   -0.40894E-04   540   0.274E-01    0.364E-01
DAV:   9    -0.168972148344E+03   -0.69869E-04   -0.20241E-04   480   0.229E-01    0.274E-01
DAV:  10    -0.168972199988E+03   -0.51643E-04   -0.17378E-04   480   0.229E-01    0.207E-01
DAV:  11    -0.168972239341E+03   -0.39353E-04   -0.16166E-04   480   0.205E-01    0.158E-01
DAV:  12    -0.168972268629E+03   -0.29288E-04   -0.12960E-04   480   0.198E-01    0.120E-01
DAV:  13    -0.168972290958E+03   -0.22329E-04   -0.11310E-04   480   0.179E-01    0.925E-02
DAV:  14    -0.168972308223E+03   -0.17265E-04   -0.94510E-05   480   0.167E-01
   1 F= -.16897231E+03 E0= -.16897231E+03  d E =-.124641E-32
```

```
* Integrated atomic properties
# Integrable properties 1 to 4
# Id   cp   ncp   Name  Z   mult     Volume            Pop             Lap          electrons
  1    1    1      F    9   --   9.29382062E+01  9.73573854E+00 -8.81657767E-01  7.73579815E+00
  2    2    2      F    9   --   1.05239663E+02  9.66305644E+00 -1.51316738E-01  7.75079113E+00
  3    3    3      F    9   --   9.34740764E+01  9.73584580E+00 -1.57789662E+00  7.75484875E+00
  4    4    4      F    9   --   1.05055830E+02  9.78809710E+00 -7.55506008E-01  7.75791685E+00
  5    5    5      F    9   --   9.24158027E+01  9.67143455E+00 -8.60614153E-02  7.73319970E+00
  6    6    6      F    9   --   9.55610435E+01  9.75042188E+00 -3.37268321E-01  7.77187143E+00
  7    7    7      F    9   --   8.91547449E+01  9.68738658E+00  7.16729703E-01  7.75217544E+00
  8    8    8      F    9   --   8.95001673E+01  9.78108701E+00 -3.32504579E-01  7.77958115E+00
  9    9    9      F    9   --   8.96202778E+01  9.71483959E+00  7.92290635E-02  7.75481012E+00
  10   10   10     F    9   --   9.23569929E+01  9.73273987E+00  6.98502514E-02  7.76178324E+00
  11   11   11     F    9   --   1.07395381E+02  9.80539488E+00  2.83344575E+00  7.76656015E+00
  12   12   12     F    9   --   8.91922993E+01  9.75854030E+00  5.42346551E-02  7.77756591E+00
  13   13   13     F    9   --   1.06865825E+02  9.75342832E+00 -1.03335994E-01  7.76443854E+00
  14   14   14     F    9   --   9.02951282E+01  9.77105002E+00  7.36814382E-01  7.78878585E+00
  15   15   15     F    9   --   9.22545049E+01  9.69073942E+00  1.67960787E-01  7.76354712E+00
  16   16   16     F    9   --   9.57647875E+01  9.69947165E+00  6.82857716E-02  7.77280611E+00
  17   17   17     F    9   --   1.04419238E+02  9.73896227E+00  3.63388978E-01  7.75510807E+00
  18   18   18     F    9   --   1.05770166E+02  9.71683922E+00 -4.90223782E-01  7.75140909E+00
  19   19   19     F    9   --   9.72033390E+01  9.78732370E+00 -7.82477277E-02  7.75442047E+00
  20   20   20     F    9   --   9.36156156E+01  9.72448647E+00 -4.64510479E-01  7.75721687E+00
  21   21   21     F    9   --   9.73819737E+01  9.74926731E+00  2.29575175E-01  7.75468770E+00
  22   22   22     Ga   31  --   4.40967156E+01  2.73030429E+01  5.95383261E-02  1.07809107E+01
  23   23   23     Ga   31  --   4.41058670E+01  2.77841695E+01  2.73012156E-01  1.07809602E+01
  24   24   24     Sb   51  --   1.20389999E+02  5.27078090E+01 -2.58235780E+00  1.26836222E+01
  25   25   25     Sb   51  --   1.26406068E+02  4.78467299E+01  2.04783707E+00  1.27127391E+01
  26   26   26     Sb   51  --   1.21061669E+02  4.71800455E+01  6.52292090E-01  1.26996687E+01
  27   27   27     Sb   51  --   1.20940101E+02  4.64869189E+01  1.61053865E-01  1.26987053E+01
  28   28   28     Sb   51  --   1.20779187E+02  5.43198577E+01 -6.72360796E-01  1.26840855E+01
------------------------------------------------------------------------------------------------
  Sum                            2.72325467E+03  5.08084724E+02 -3.19044791E-11  2.48000013E+02
```

The error bar is the root of the sum of the squares of the two changes in each element's mean. It covers the settings and the choice between these two functionals, and not the choice of how to divide space.

| Element | First run (e) | Lighter settings (e) | HSE06 (e) | ± |
| --- | --- | --- | --- | --- |
| Ga | +2.203 | +2.201 | +2.219 | 0.018 |
| Sb | +2.272 | +2.272 | +2.304 | 0.032 |
| F | -0.751 | -0.751 | -0.760 | 0.009 |

Hirshfeld's rule divides space otherwise. It shares the density at each point among the atoms in proportion to their free, neutral densities, and usually gives smaller charges. Here it was applied to the smooth valence density of the first run.

```
* Integrated atomic properties
# Integrable properties 1 to 4
# Id   cp   ncp   Name  Z   mult     Volume            Pop             Lap          electrons
  1    1    1      F    9   --   6.59095898E+01  9.19767912E+00 -2.01690619E+00  7.21088743E+00
  2    2    2      F    9   --   7.20131722E+01  9.22418037E+00 -2.05989924E+00  7.21625392E+00
  3    3    3      F    9   --   6.55444541E+01  9.17095644E+00 -2.14425648E+00  7.19950788E+00
  4    4    4      F    9   --   7.08013507E+01  9.26276296E+00 -2.04244910E+00  7.22780395E+00
  5    5    5      F    9   --   6.58624126E+01  9.27275238E+00 -2.02337848E+00  7.21061387E+00
  6    6    6      F    9   --   6.57851347E+01  9.28407712E+00 -1.99312679E+00  7.24729353E+00
  7    7    7      F    9   --   6.35827991E+01  9.20130969E+00 -2.16626650E+00  7.19872649E+00
  8    8    8      F    9   --   6.13790692E+01  9.17617022E+00 -2.24981204E+00  7.20388136E+00
  9    9    9      F    9   --   6.36035894E+01  9.18390298E+00 -2.16457715E+00  7.19867334E+00
  10   10   10     F    9   --   6.32342078E+01  9.23057698E+00 -2.24564924E+00  7.18650779E+00
  11   11   11     F    9   --   7.17413272E+01  9.23670726E+00 -1.97326628E+00  7.24770551E+00
  12   12   12     F    9   --   6.13776711E+01  9.18697811E+00 -2.25067733E+00  7.20380123E+00
  13   13   13     F    9   --   7.16788507E+01  9.22385713E+00 -1.97311316E+00  7.24772749E+00
  14   14   14     F    9   --   6.22429862E+01  9.21456037E+00 -2.27062344E+00  7.21925320E+00
  15   15   15     F    9   --   6.31634954E+01  9.15839846E+00 -2.24218819E+00  7.18627505E+00
  16   16   16     F    9   --   6.57778585E+01  9.24053827E+00 -1.99131424E+00  7.24750529E+00
  17   17   17     F    9   --   7.08396063E+01  9.21465595E+00 -2.03713377E+00  7.22784092E+00
  18   18   18     F    9   --   7.20699774E+01  9.18653843E+00 -2.05670536E+00  7.21626052E+00
  19   19   19     F    9   --   6.60640095E+01  9.18425745E+00 -2.07816330E+00  7.20342788E+00
  20   20   20     F    9   --   6.55654195E+01  9.16335741E+00 -2.14399632E+00  7.19959579E+00
  21   21   21     F    9   --   6.60836055E+01  9.19576142E+00 -2.07831366E+00  7.20348336E+00
  22   22   22     Ga   31  --   1.31084173E+02  2.94658939E+01  6.34760809E+00  1.24823167E+01
  23   23   23     Ga   31  --   1.31086566E+02  2.94820836E+01  6.34677274E+00  1.24822224E+01
  24   24   24     Sb   51  --   2.08814817E+02  5.61976740E+01  6.34743535E+00  1.43038945E+01
  25   25   25     Sb   51  --   2.21778180E+02  4.93139818E+01  6.20998487E+00  1.43077012E+01
  26   26   26     Sb   51  --   2.13562258E+02  4.88796213E+01  6.29551780E+00  1.43088736E+01
  27   27   27     Sb   51  --   2.13742091E+02  4.89710727E+01  6.29854162E+00  1.43081924E+01
  28   28   28     Sb   51  --   2.08865998E+02  4.92589680E+01  6.35595581E+00  1.43037781E+01
------------------------------------------------------------------------------------------------
  Sum                            2.72325467E+03  5.04979274E+02  3.15276694E-11  2.48000005E+02
```

critic2 took 15.3 s, reading the grids included, with 16 threads (AMD EPYC).

| Element | Valence | Mean N | Hirshfeld charge (e) | Bader charge (e) |
| --- | --- | --- | --- | --- |
| Ga | 13 | 12.482 | +0.518 | +2.203 |
| Sb | 15 | 14.306 | +0.693 | +2.272 |
| F | 7 | 7.214 | -0.214 | -0.751 |

The nominal charges are oxidation states that were assumed with the composition, and not calculated, so they need not be this structure's. Against them the mean Bader charges are Ga +2.20 for +3 (73%), Sb +2.27 for +3 (76%) and F -0.75 for -1 (75%).

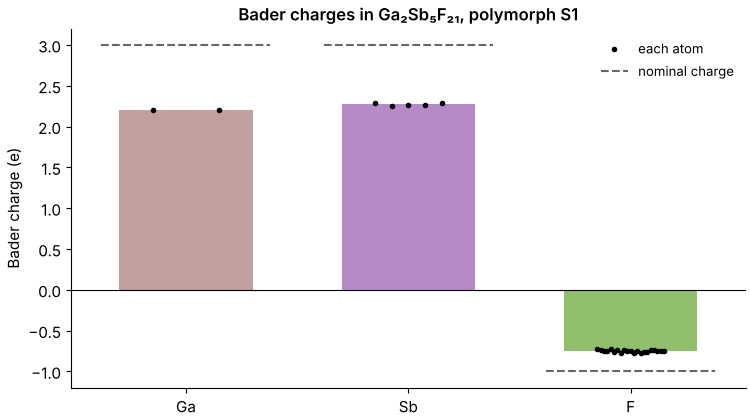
The Bader charge of each atom (dots) and each element's mean (bars), with the assumed nominal charges (dashed).

Neighbours are pairs with no third atom in the sphere that they span, and within 1.2 times either atom's nearest distance, with each distance scaled by the two covalent radii. A contact with under a fifth of the density of the densest one between the same elements is left out, as is one whose line dips twice. Along each pair's straight line the density of all electrons was interpolated, and its least value found. That lies close to the bond critical point of an unbent bond. It is low where closed shells touch, and higher where electrons are shared. Its place divides the distance into two radii.

| Pair | Distance (Å) | In the cell | Least density (e/Å³) | First radius (Å) | Second radius (Å) |
| --- | --- | --- | --- | --- | --- |
| Sb3–F1 | 1.922 | 1 | 0.866 | 0.98 | 0.94 |
| Sb4–F5 | 1.923 | 1 | 0.861 | 1.00 | 0.92 |
| Sb2–F18 | 1.942 | 1 | 0.823 | 0.99 | 0.95 |
| Sb2–F2 | 1.942 | 1 | 0.822 | 0.99 | 0.95 |
| Sb1–F17 | 1.955 | 1 | 0.800 | 1.02 | 0.94 |
| Sb5–F4 | 1.955 | 1 | 0.800 | 1.02 | 0.94 |
| Sb3–F13 | 1.967 | 1 | 0.775 | 1.02 | 0.94 |
| Sb4–F11 | 1.967 | 1 | 0.783 | 1.02 | 0.94 |
| Sb1–F9 | 1.981 | 1 | 0.750 | 1.03 | 0.95 |
| Sb5–F7 | 1.981 | 1 | 0.748 | 1.03 | 0.95 |
| Sb3–F15 | 2.080 | 1 | 0.569 | 1.06 | 1.02 |
| Sb4–F10 | 2.080 | 1 | 0.568 | 1.06 | 1.02 |
| Sb1–F8 | 2.135 | 1 | 0.505 | 1.09 | 1.05 |
| Sb5–F12 | 2.135 | 1 | 0.505 | 1.09 | 1.05 |
| Sb2–F20 | 2.145 | 1 | 0.503 | 1.09 | 1.05 |
| Sb2–F3 | 2.146 | 1 | 0.501 | 1.09 | 1.05 |
| Sb5–F14 | 2.148 | 1 | 0.491 | 1.10 | 1.05 |
| Sb1–F14 | 2.149 | 1 | 0.492 | 1.10 | 1.05 |
| Ga2–F6 | 1.839 | 1 | 0.750 | 0.90 | 0.94 |
| Ga1–F16 | 1.840 | 1 | 0.749 | 0.90 | 0.94 |
| Ga1–F3 | 1.896 | 1 | 0.636 | 0.93 | 0.97 |
| Ga2–F20 | 1.897 | 1 | 0.635 | 0.93 | 0.97 |
| Ga2–F15 | 1.911 | 1 | 0.598 | 0.94 | 0.97 |
| Ga1–F10 | 1.912 | 1 | 0.597 | 0.94 | 0.98 |
| Ga1–F21 | 1.913 | 1 | 0.605 | 0.94 | 0.98 |
| Ga2–F19 | 1.913 | 1 | 0.604 | 0.94 | 0.98 |
| Ga1–F19 | 1.914 | 1 | 0.605 | 0.94 | 0.98 |
| Ga2–F21 | 1.914 | 1 | 0.604 | 0.94 | 0.98 |
| Ga2–F12 | 1.926 | 1 | 0.579 | 0.94 | 0.98 |
| Ga1–F8 | 1.927 | 1 | 0.577 | 0.94 | 0.98 |

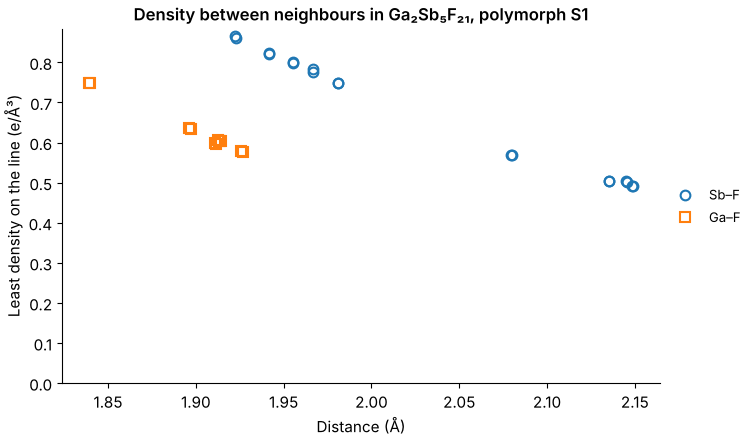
The least electron density on the straight line between each pair of neighbours, against their distance.

This is the density in e/Å³ along the densest contact of each pair of elements, against the share of the way from the first atom to the second.

| Share | Sb–F, 1.92 Å | Ga–F, 1.84 Å |
| --- | --- | --- |
| 0.15 | 39.5 | 53.3 |
| 0.20 | 25.7 | 25.6 |
| 0.25 | 14.5 | 10.8 |
| 0.30 | 6.98 | 4.55 |
| 0.35 | 3.29 | 2.08 |
| 0.40 | 1.7 | 1.14 |
| 0.45 | 1.07 | 0.805 |
| 0.50 | 0.872 | 0.757 |
| 0.55 | 0.911 | 0.892 |
| 0.60 | 1.16 | 1.22 |
| 0.65 | 1.66 | 1.81 |
| 0.70 | 2.52 | 2.78 |
| 0.75 | 3.95 | 4.36 |
| 0.80 | 6.21 | 6.77 |
| 0.85 | 9.32 | 9.96 |

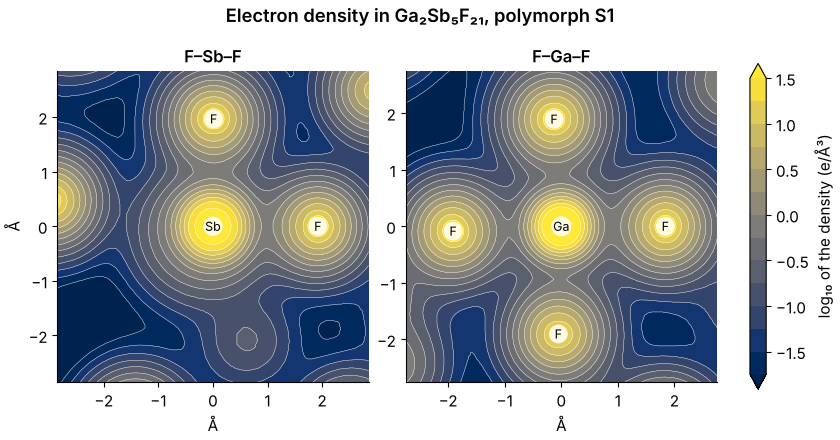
The density of all electrons in planes through F–Sb–F and F–Ga–F, with contours a quarter of a decade apart. Atoms within 0.35 Å of a plane are labelled.

The electron localisation function, ELF, is near 1 where electrons pair, 0.5 in a uniform gas, and near 0 between closed shells. It was found from the smooth valence orbitals on a grid of 28×54×64 points, so it is only qualitative near a nucleus, and means nothing inside the cores. These are its values along the same lines.

| Share | Sb–F | Ga–F |
| --- | --- | --- |
| 0.25 | 0.03 | 0.04 |
| 0.30 | 0.09 | 0.10 |
| 0.35 | 0.17 | 0.15 |
| 0.40 | 0.24 | 0.16 |
| 0.45 | 0.27 | 0.15 |
| 0.50 | 0.30 | 0.21 |
| 0.55 | 0.41 | 0.42 |
| 0.60 | 0.59 | 0.67 |
| 0.65 | 0.73 | 0.79 |
| 0.70 | 0.79 | 0.81 |
| 0.75 | 0.78 | 0.79 |

| Pair | Mean ELF where the density is least |
| --- | --- |
| Sb–F | 0.27 |
| Ga–F | 0.16 |

Its maxima above 0.6 that lie over 0.45 Å from every nucleus mark bonding pairs, lone pairs, or the closed outer shell of an anion or a cation. One this close to a heavy atom can lie inside its core. In a void with almost no density the function is unreliable. Those over 0.5 Å beyond the nearest atom's covalent radius aren't listed. This is the highest beside each site.

| Nearest site | ELF | Fractional position | Distance (Å) | Next nearest | Its distance (Å) |
| --- | --- | --- | --- | --- | --- |
| Sb2 | 0.87 | 0.536 0.981 0.328 | 1.43 | F2 | 2.25 |
| Sb4 | 0.87 | 0.393 0.722 0.609 | 1.48 | F17 | 2.08 |
| F20 | 0.86 | 0.929 0.722 0.359 | 0.55 | Ga2 | 2.19 |
| F19 | 0.86 | 0.786 0.352 0.281 | 0.53 | Ga1 | 2.15 |
| F3 | 0.86 | 0.143 0.241 0.344 | 0.53 | Ga1 | 2.20 |
| F9 | 0.86 | 0.464 0.278 0.734 | 0.52 | Sb1 | 2.22 |
| F21 | 0.86 | 0.464 0.630 0.375 | 0.58 | Ga1 | 2.17 |
| F7 | 0.86 | 0.179 0.704 0.938 | 0.51 | Sb5 | 2.19 |
| F15 | 0.86 | 0.179 0.352 0.141 | 0.52 | Ga2 | 2.08 |
| F10 | 0.86 | 0.821 0.630 0.531 | 0.54 | Ga1 | 2.13 |
| F12 | 0.86 | 0.500 0.741 0.188 | 0.52 | Ga2 | 2.10 |
| F8 | 0.86 | 0.714 0.222 0.469 | 0.56 | Ga1 | 2.09 |
| F18 | 0.86 | 0.893 0.926 0.469 | 0.54 | Sb2 | 2.12 |
| F2 | 0.86 | 0.964 0.037 0.172 | 0.56 | Sb2 | 2.24 |
| F16 | 0.86 | 0.321 0.407 0.625 | 0.55 | Ga1 | 2.13 |
| F4 | 0.86 | 0.357 0.019 0.047 | 0.56 | Sb5 | 2.20 |
| F6 | 0.86 | 0.929 0.574 0.047 | 0.57 | Ga2 | 2.04 |
| F13 | 0.85 | 0.000 0.241 0.969 | 0.55 | Sb3 | 2.19 |
| F14 | 0.85 | 0.500 0.000 0.844 | 0.54 | F9 | 2.28 |
| F1 | 0.85 | 0.357 0.500 0.859 | 0.56 | Sb3 | 2.19 |
| F5 | 0.85 | 0.821 0.463 0.797 | 0.53 | F1 | 2.20 |
| F17 | 0.85 | 0.464 0.907 0.578 | 0.56 | Sb1 | 2.19 |
| F11 | 0.85 | 0.893 0.815 0.766 | 0.56 | Sb4 | 2.20 |
| Sb3 | 0.84 | 0.679 0.278 0.062 | 1.45 | F4 | 2.26 |
| Sb5 | 0.83 | 0.929 0.870 0.000 | 1.38 | F7 | 2.10 |
| Sb1 | 0.83 | 0.036 0.093 0.688 | 1.39 | F9 | 2.09 |

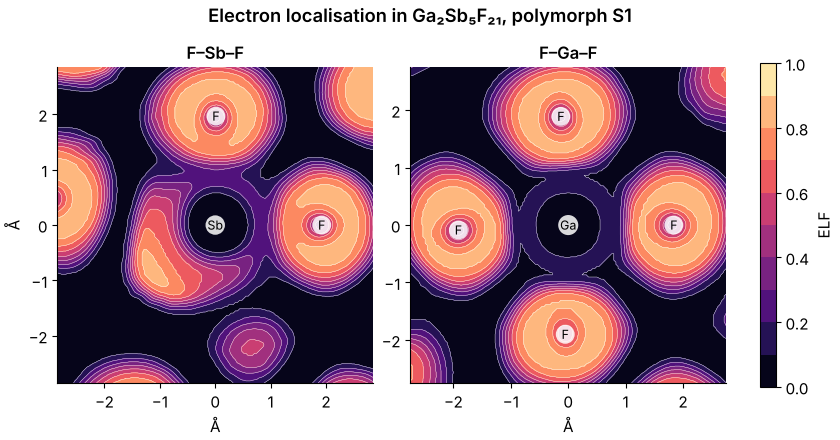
The electron localisation function of the valence electrons in planes through F–Sb–F and F–Ga–F. Atoms within 0.35 Å of a plane are labelled, and values inside their cores mean nothing. Any specks or ragged edges where the density is low are numerical noise.

VASP averages an electron's electrostatic energy in the smooth density over a small sphere round each nucleus. Between atoms of one element, a lower energy tends to bind the core electrons more tightly. It isn't a core level, which also feels exchange and correlation, and the true shape of the atom's own shells inside its sphere. So calculated core levels can split by more or less. These are VASP's values in eV, with the atoms in order of atomic number.

```
 average (electrostatic) potential at core
       1-119.9996       2-120.1277       3-120.3249       4-120.0840       5-120.0065
       6-119.5400       7-120.3109       8-120.3908       9-120.3137      10-120.5589
      11-119.6520      12-120.3915      13-119.6520      14-120.1631      15-120.5624
      16-119.5369      17-120.0819      18-120.1274      19-120.3493      20-120.3237
      21-120.3474      22-118.5816      23-118.5821      24 -90.7576      25 -90.6973
      26 -90.5638      27 -90.5669      28 -90.7581
```

| Site | Energy at the core (eV) | Below the element's mean (eV) | Madelung potential of the Bader charges (V) | Of the nominal charges (V) |
| --- | --- | --- | --- | --- |
| Ga1 | -118.582 | 0.00 | -23.47 | -31.24 |
| Ga2 | -118.582 | 0.00 | -23.47 | -31.24 |
| Sb1 | -90.758 | +0.09 | -20.89 | -27.69 |
| Sb2 | -90.697 | +0.03 | -20.40 | -27.08 |
| Sb3 | -90.564 | -0.10 | -20.97 | -28.00 |
| Sb4 | -90.567 | -0.10 | -20.98 | -28.00 |
| Sb5 | -90.758 | +0.09 | -20.88 | -27.69 |
| F1 | -120.000 | -0.14 | +7.15 | +9.39 |
| F2 | -120.128 | -0.01 | +8.18 | +11.01 |
| F3 | -120.325 | +0.19 | +9.15 | +12.66 |
| F4 | -120.084 | -0.05 | +8.58 | +11.29 |
| F5 | -120.007 | -0.13 | +7.16 | +9.40 |
| F6 | -119.540 | -0.60 | +8.93 | +12.03 |
| F7 | -120.311 | +0.18 | +8.28 | +10.77 |
| F8 | -120.391 | +0.26 | +9.73 | +12.96 |
| F9 | -120.314 | +0.18 | +8.31 | +10.78 |
| F10 | -120.559 | +0.42 | +9.39 | +12.78 |
| F11 | -119.652 | -0.48 | +8.16 | +10.51 |
| F12 | -120.391 | +0.26 | +9.71 | +12.96 |
| F13 | -119.652 | -0.48 | +8.13 | +10.52 |
| F14 | -120.163 | +0.03 | +9.33 | +11.75 |
| F15 | -120.562 | +0.43 | +9.41 | +12.79 |
| F16 | -119.537 | -0.60 | +8.95 | +12.04 |
| F17 | -120.082 | -0.05 | +8.55 | +11.28 |
| F18 | -120.127 | -0.01 | +8.18 | +11.00 |
| F19 | -120.349 | +0.21 | +9.77 | +13.77 |
| F20 | -120.324 | +0.19 | +9.16 | +12.65 |
| F21 | -120.347 | +0.21 | +9.78 | +13.76 |

The Madelung potentials are Ewald sums over point charges at the other nuclei. A higher one binds electrons more tightly, but it leaves out the atom's own charge and the shapes of its neighbours, so it need not follow small shifts. Their energy, E = ½ Σ qV, is -8.54 eV per atom with the Bader charges and -15.16 with the nominal ones.

## Thermal expansion and heat capacity of polymorph S1

The phonons here are calculated in the learned interatomic potential that was used for the structure search.

A harmonic crystal doesn't expand. A real one does because its frequencies change with strain, so that straining it can lower the phonons' free energy at the cost of some elastic energy. Two routes are taken. The first expands to first order about the static structure, which gives every direction. The second finds the least of the free energy over several volumes, which also gives the bulk modulus against temperature, but it keeps the static shape of the cell at each volume. Neither includes the change of frequency that the phonons' own amplitudes bring.

### Polymorph S1

The structure (C2, 28 atoms) was taken from DFT and relaxed again in the learned potential, since phonons need a structure at rest in the forces that are used. Its volume went from 14.412 to 14.640 Å³ per atom, a change of 1.6%, and the furthest that an atom moved within the cell was 0.154 Å. The conventional cell is then a = 16.862, b = 4.701 and c = 10.374 Å, with α = 90.0°, β = 94.5° and γ = 90.0°.

The force constants come from moving each of the 28 atoms of the primitive cell by ±0.02 Å along three axes, in a supercell of 2604 atoms. On a mesh of 14×8×6 wave vectors, which avoids Γ, the frequencies reach 19.76 THz and average 8.11 THz. As interpolated, the lowest is imaginary, at 0.28i THz, and the 0.04% of the modes that are imaginary or under 0.1 THz are left out of every sum.

The softest interpolated modes were calculated again in supercells that hold their wave vectors, which are given in the conventional cell's reciprocal axes.

| q | Atoms in the supercell | Lowest mode as interpolated (THz) | Calculated directly (THz) |
| --- | --- | --- | --- |
| (1/16, 1/16, −1/16) | 448 | 0.31i | 0.20 |
| (−1/8, −1/8, 0) | 224 | 0.32i | 0.32 |

The mesh's modes are spread as follows, per atom of the crystal. Each mode is divided among the elements by their shares of its kinetic energy.

| Frequency (THz) | All | F | Ga | Sb |
| --- | --- | --- | --- | --- |
| 0.00 to 0.66 | 0.0111 | 0.0043 | 0.0012 | 0.0056 |
| 0.66 to 1.32 | 0.0843 | 0.0364 | 0.0059 | 0.0420 |
| 1.32 to 1.98 | 0.1663 | 0.0706 | 0.0105 | 0.0852 |
| 1.98 to 2.64 | 0.1780 | 0.0873 | 0.0088 | 0.0820 |
| 2.64 to 3.29 | 0.1805 | 0.0967 | 0.0116 | 0.0722 |
| 3.29 to 3.95 | 0.1775 | 0.1124 | 0.0120 | 0.0531 |
| 3.95 to 4.61 | 0.1793 | 0.1288 | 0.0098 | 0.0408 |
| 4.61 to 5.27 | 0.1548 | 0.1214 | 0.0086 | 0.0247 |
| 5.27 to 5.93 | 0.1074 | 0.0884 | 0.0073 | 0.0117 |
| 5.93 to 6.59 | 0.1536 | 0.1265 | 0.0148 | 0.0123 |
| 6.59 to 7.25 | 0.1631 | 0.1339 | 0.0181 | 0.0110 |
| 7.25 to 7.91 | 0.1680 | 0.1466 | 0.0111 | 0.0104 |
| 7.91 to 8.56 | 0.1473 | 0.1273 | 0.0097 | 0.0103 |
| 8.56 to 9.22 | 0.1629 | 0.1377 | 0.0136 | 0.0117 |
| 9.22 to 9.88 | 0.0739 | 0.0636 | 0.0045 | 0.0058 |
| 9.88 to 10.54 | 0.0649 | 0.0462 | 0.0165 | 0.0022 |
| 10.54 to 11.20 | 0.0689 | 0.0561 | 0.0102 | 0.0026 |
| 11.20 to 11.86 | 0.0427 | 0.0358 | 0.0056 | 0.0014 |
| 11.86 to 12.52 | 0.0281 | 0.0253 | 0.0020 | 0.0008 |
| 12.52 to 13.18 | 0.0433 | 0.0397 | 0.0027 | 0.0009 |
| 13.18 to 13.83 | 0.0320 | 0.0288 | 0.0028 | 0.0004 |
| 13.83 to 14.49 | 0.0434 | 0.0389 | 0.0036 | 0.0008 |
| 14.49 to 15.15 | 0.0654 | 0.0587 | 0.0048 | 0.0018 |
| 15.15 to 15.81 | 0.1040 | 0.0900 | 0.0066 | 0.0074 |
| 15.81 to 16.47 | 0.0692 | 0.0596 | 0.0038 | 0.0057 |
| 16.47 to 17.13 | 0.0630 | 0.0547 | 0.0011 | 0.0073 |
| 17.13 to 17.79 | 0.0483 | 0.0416 | 0.0014 | 0.0052 |
| 17.79 to 18.45 | 0.0777 | 0.0687 | 0.0027 | 0.0063 |
| 18.45 to 19.10 | 0.1105 | 0.0981 | 0.0024 | 0.0101 |
| 19.10 to 19.76 | 0.0298 | 0.0256 | 0.0006 | 0.0036 |

#### Heat capacity and entropy

With x = hν/kT, a mode adds k·x²eˣ/(eˣ − 1)² to the heat capacity, k[x/(eˣ − 1) − ln(1 − e⁻ˣ)] to the entropy, and hν/2 + kT ln(1 − e⁻ˣ) to the free energy. These are averaged over the mesh, and given per atom. The mean square frequency is 93.65 THz², which corresponds to a Debye temperature of (h/k)·√(5⟨ν²⟩/3) = 600 K.

| T (K) | Free energy (meV) | Energy (meV) | Entropy (k) | Cv (k) | Cv (J/(g K)) |
| --- | --- | --- | --- | --- | --- |
| 0 | 50.28 | 50.28 | 0.0000 | 0.0000 | 0.0000 |
| 30 | 50.17 | 50.56 | 0.1502 | 0.3078 | 0.0625 |
| 40 | 49.99 | 50.89 | 0.2620 | 0.4776 | 0.0969 |
| 50 | 49.71 | 51.38 | 0.3866 | 0.6451 | 0.1309 |
| 75 | 48.52 | 53.19 | 0.7231 | 1.0313 | 0.2093 |
| 100 | 46.59 | 55.78 | 1.0657 | 1.3555 | 0.2751 |
| 125 | 43.94 | 58.99 | 1.3977 | 1.6208 | 0.3289 |
| 150 | 40.58 | 62.73 | 1.7130 | 1.8378 | 0.3729 |
| 200 | 31.93 | 71.39 | 2.2891 | 2.1615 | 0.4386 |
| 250 | 20.96 | 81.20 | 2.7965 | 2.3797 | 0.4829 |
| 300 | 7.92 | 91.79 | 3.2444 | 2.5287 | 0.5132 |
| 350 | −6.93 | 102.93 | 3.6424 | 2.6327 | 0.5343 |
| 400 | −23.41 | 114.44 | 3.9991 | 2.7071 | 0.5493 |
| 450 | −41.34 | 126.23 | 4.3213 | 2.7617 | 0.5604 |
| 500 | −60.60 | 138.22 | 4.6144 | 2.8027 | 0.5688 |
| 600 | −102.65 | 162.63 | 5.1308 | 2.8588 | 0.5801 |
| 700 | −148.82 | 187.43 | 5.5744 | 2.8942 | 0.5873 |
| 800 | −198.57 | 212.48 | 5.9625 | 2.9178 | 0.5921 |
| 900 | −251.46 | 237.70 | 6.3071 | 2.9343 | 0.5955 |
| 1000 | −307.17 | 263.04 | 6.6170 | 2.9463 | 0.5979 |

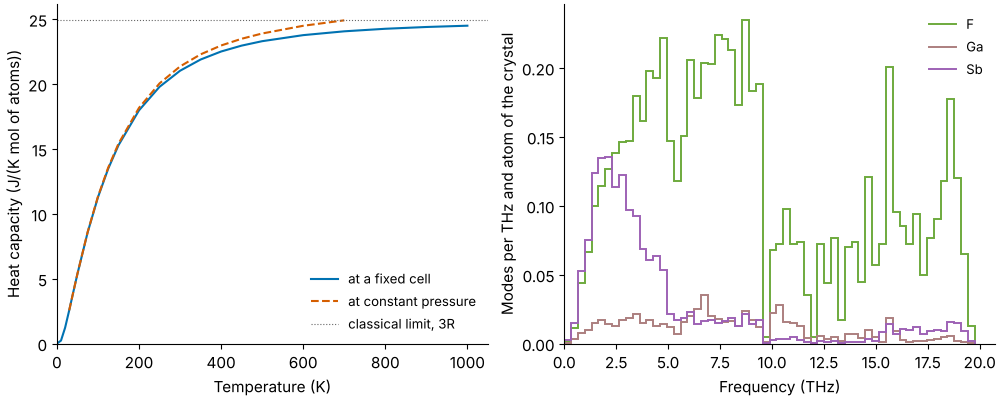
The lattice's heat capacity in S1 (left), and the density of the phonons from which it comes, divided among the elements by their shares of each mode's kinetic energy (right). The curve at constant pressure ends before the strain from warming passes 1.7% in the mean or 3% in one direction.

#### Stiffness

The cell was strained by ±0.6% in each of the six Voigt directions, with shears as engineering strains, and its atoms were relaxed each time. x, y and z are the Cartesian axes in which the conventional cell's unit vectors are a = (0.000, 1.000, 0.000), b = (−1.000, 0.000, 0.000), c = (0.000, −0.079, 0.997). Stresses are in GPa, and positive in tension.

| Strain | xx | yy | zz | yz | xz | xy | Energy (meV/atom) | Largest shift (Å) |
| --- | --- | --- | --- | --- | --- | --- | --- | --- |
| +xx | 0.268 | 0.062 | 0.117 | −0.002 | 0.000 | 0.000 | 0.076 | 0.012 |
| −xx | −0.284 | −0.066 | −0.119 | 0.001 | 0.000 | 0.000 | 0.079 | 0.012 |
| +yy | 0.065 | 0.283 | 0.137 | −0.074 | 0.000 | 0.000 | 0.079 | 0.033 |
| −yy | −0.064 | −0.285 | −0.135 | 0.077 | 0.000 | 0.000 | 0.078 | 0.033 |
| +zz | 0.116 | 0.133 | 0.286 | −0.037 | 0.000 | 0.000 | 0.080 | 0.023 |
| −zz | −0.121 | −0.138 | −0.287 | 0.038 | 0.000 | 0.000 | 0.078 | 0.023 |
| +yz | −0.002 | −0.076 | −0.038 | 0.162 | 0.000 | 0.000 | 0.046 | 0.016 |
| −yz | 0.001 | 0.076 | 0.039 | −0.159 | 0.000 | 0.000 | 0.045 | 0.016 |
| +xz | 0.001 | 0.001 | 0.001 | 0.001 | 0.101 | −0.005 | 0.028 | 0.015 |
| −xz | 0.001 | 0.001 | 0.001 | 0.001 | −0.101 | 0.005 | 0.028 | 0.015 |
| +xy | −0.001 | 0.000 | 0.001 | 0.000 | −0.005 | 0.020 | 0.007 | 0.017 |
| −xy | 0.000 | 0.000 | 0.000 | 0.000 | 0.005 | −0.020 | 0.007 | 0.017 |

Each column of the stiffness is the difference between two such stresses over 0.012. So C₁₁ = (0.268 − (−0.284))/0.012 = 46.0 GPa. Making the matrix symmetric and giving it the relaxed structure's symmetry changes no entry by more than 0.1 GPa.

| C (GPa) | xx | yy | zz | yz | xz | xy |
| --- | --- | --- | --- | --- | --- | --- |
| xx | 46.0 | 10.7 | 19.7 | −0.2 | 0.0 | 0.0 |
| yy | 10.7 | 47.3 | 22.6 | −12.6 | 0.0 | 0.0 |
| zz | 19.7 | 22.6 | 47.7 | −6.4 | 0.0 | 0.0 |
| yz | −0.2 | −12.6 | −6.4 | 26.7 | 0.0 | 0.0 |
| xz | 0.0 | 0.0 | 0.0 | 0.0 | 16.9 | −0.8 |
| xy | 0.0 | 0.0 | 0.0 | 0.0 | −0.8 | 3.3 |

Its least eigenvalue is 3.3 GPa, so it resists every strain. Its inverse is the compliance S, and one over the sum of S's upper left nine entries is the static bulk modulus under even pressure, 25.4 GPa.

#### Grüneisen parameters

The force constants were calculated again in each of the twelve strained cells. A mode with eigenvector e and angular frequency ω then has γᵢ = −⟨e|∂D/∂εᵢ|e⟩/(2ω²) = −∂ln ω/∂εᵢ, where D is the dynamical matrix, and its volume parameter is the mean of γ along x, y and z. The optical modes at Γ are these. Each tensor is given the relaxed structure's symmetry, since a supercell can have less. Modes within 0.005 THz share their mean. No separate long-range electric term is added to the phonons, so the splitting of longitudinal from transverse optical modes is missing at Γ and rough near it.

| Mode | THz | Mostly | γ xx | γ yy | γ zz | γ volume |
| --- | --- | --- | --- | --- | --- | --- |
| 4 | 1.16 | F 67% | 0.34 | −0.64 | −1.85 | −0.72 |
| 5 | 1.21 | F 49% | −1.04 | 4.65 | −0.49 | 1.04 |
| 6 | 1.59 | Sb 65% | 1.86 | 1.50 | 2.48 | 1.95 |
| 7 | 1.83 | F 52% | 0.69 | 0.46 | 1.59 | 0.91 |
| 8 | 1.91 | Sb 57% | 0.66 | 0.47 | 0.04 | 0.39 |
| 9 | 1.99 | F 67% | 0.56 | 2.40 | 0.56 | 1.17 |
| 10 | 2.07 | Sb 47% | 0.03 | 2.02 | 0.94 | 1.00 |
| 11 | 2.22 | F 57% | 1.07 | 0.28 | 1.47 | 0.94 |
| 12 | 2.34 | F 60% | 0.15 | 1.43 | 0.73 | 0.77 |
| 13 | 2.41 | F 56% | −0.12 | 0.73 | 0.75 | 0.46 |
| 14 | 2.54 | F 72% | 0.01 | 0.08 | 0.91 | 0.33 |
| 15 | 2.69 | Sb 62% | 0.70 | 1.74 | 1.79 | 1.41 |
| 16 | 2.94 | Sb 55% | 0.71 | 0.95 | 2.08 | 1.24 |
| 17 | 3.17 | F 76% | 1.76 | 0.35 | 0.66 | 0.93 |
| 18 | 3.19 | Sb 49% | 0.91 | 1.80 | 1.97 | 1.56 |
| 19 | 3.39 | F 64% | 0.76 | 0.24 | 1.11 | 0.71 |
| 20 | 3.58 | Sb 50% | 0.81 | 1.18 | 1.63 | 1.21 |
| 21 | 3.65 | F 56% | 1.38 | 2.17 | 0.90 | 1.48 |
| 22 | 3.83 | F 63% | 1.49 | 0.82 | 0.88 | 1.06 |
| 23 | 3.87 | F 47% | 1.11 | 0.92 | 0.17 | 0.73 |
| 24 | 4.13 | F 73% | 1.60 | 1.08 | 1.98 | 1.55 |
| 25 | 4.36 | F 71% | 1.39 | 1.70 | 2.96 | 2.02 |
| 26 | 4.39 | F 65% | 0.42 | 0.06 | 0.44 | 0.30 |
| 27 | 4.45 | F 74% | 1.19 | 1.01 | 2.13 | 1.44 |
| 28 | 4.63 | F 71% | 0.55 | 1.50 | 0.74 | 0.93 |
| 29 | 4.77 | F 83% | 1.16 | 0.97 | 1.39 | 1.17 |
| 30 | 4.93 | F 80% | 0.86 | 0.66 | 0.99 | 0.84 |
| 31 | 4.99 | F 83% | 0.38 | 0.73 | 0.46 | 0.52 |
| 32 | 5.26 | F 88% | 0.72 | 0.83 | 1.67 | 1.07 |
| 33 | 5.27 | F 86% | 0.70 | 0.64 | 1.22 | 0.85 |
| 34 | 5.75 | F 85% | 0.99 | 1.65 | 0.76 | 1.13 |
| 35 | 5.98 | F 77% | 0.86 | 0.41 | 0.68 | 0.65 |
| 36 | 6.18 | F 84% | 0.16 | 0.49 | 1.27 | 0.64 |
| 37 | 6.26 | F 91% | 1.10 | 1.29 | 0.05 | 0.81 |
| 38 | 6.48 | F 80% | 0.88 | 0.99 | 1.01 | 0.96 |
| 39 | 6.54 | F 71% | 0.52 | 0.46 | 0.24 | 0.41 |
| 40 | 6.70 | F 84% | 0.79 | 0.78 | 0.45 | 0.67 |
| 41 | 6.73 | F 83% | 0.33 | 1.00 | 1.39 | 0.91 |
| 42 | 6.87 | F 91% | 0.26 | −0.18 | −0.21 | −0.04 |
| 43 | 6.94 | F 79% | 0.67 | −0.36 | 0.01 | 0.11 |
| 44 | 7.04 | F 91% | 0.54 | 0.55 | 0.43 | 0.51 |
| 45 | 7.37 | F 62% | 0.22 | 0.75 | 0.60 | 0.52 |
| 46 | 7.48 | F 80% | 0.74 | 0.41 | 0.18 | 0.44 |
| 47 | 7.49 | F 89% | 0.54 | 0.33 | 1.26 | 0.71 |
| 48 | 7.74 | F 87% | 0.44 | 0.19 | 0.59 | 0.41 |
| 49 | 7.86 | F 91% | 0.81 | 0.76 | 0.65 | 0.74 |
| 50 | 8.08 | F 94% | 0.51 | −0.09 | 0.50 | 0.31 |
| 51 | 8.23 | F 84% | 0.61 | 0.94 | 0.76 | 0.77 |
| 52 | 8.55 | F 84% | 0.29 | −0.03 | 0.58 | 0.28 |
| 53 | 8.55 | F 93% | 0.50 | 0.85 | 0.67 | 0.68 |
| 54 | 8.67 | F 73% | 0.66 | 0.38 | 0.26 | 0.43 |
| 55 | 8.77 | F 89% | 0.31 | 0.68 | 0.56 | 0.52 |
| 56 | 9.05 | F 80% | 0.43 | 1.05 | 0.70 | 0.73 |
| 57 | 9.19 | F 93% | 0.50 | 0.78 | 0.76 | 0.68 |
| 58 | 9.25 | F 90% | 0.61 | 1.14 | 0.71 | 0.82 |
| 59 | 9.30 | F 80% | 0.65 | 1.40 | 1.18 | 1.08 |
| 60 | 9.62 | F 73% | 0.01 | 1.29 | 0.63 | 0.64 |
| 61 | 10.18 | F 69% | 0.88 | 0.26 | 0.16 | 0.43 |
| 62 | 10.82 | F 92% | 0.81 | 1.42 | 1.49 | 1.24 |
| 63 | 10.97 | F 82% | 0.44 | 0.73 | 0.84 | 0.67 |
| 64 | 11.63 | F 82% | 0.59 | 0.98 | 0.84 | 0.80 |
| 65 | 12.15 | F 97% | 0.67 | 0.87 | 1.00 | 0.85 |
| 66 | 12.89 | F 81% | 0.49 | 0.57 | 0.67 | 0.58 |
| 67 | 13.70 | F 92% | 0.33 | 0.80 | 0.39 | 0.51 |
| 68 | 14.15 | F 91% | 0.37 | 0.46 | 0.40 | 0.41 |
| 69 | 14.67 | F 89% | 0.18 | 0.04 | −0.18 | 0.01 |
| 70 | 14.75 | F 92% | 0.29 | 0.11 | 0.36 | 0.26 |
| 71 | 15.45 | F 89% | 0.05 | −0.39 | −0.58 | −0.31 |
| 72 | 15.71 | F 85% | −0.05 | −0.36 | −0.11 | −0.17 |
| 73 | 15.78 | F 87% | −0.17 | −0.29 | −0.35 | −0.27 |
| 74 | 15.99 | F 87% | 0.16 | 0.06 | 0.43 | 0.22 |
| 75 | 16.29 | F 87% | −0.18 | −0.48 | −0.50 | −0.38 |
| 76 | 16.31 | F 84% | −0.03 | −0.24 | −0.18 | −0.15 |
| 77 | 16.97 | F 85% | −0.19 | −0.37 | −0.58 | −0.38 |
| 78 | 17.04 | F 87% | −0.07 | 0.02 | 0.10 | 0.02 |
| 79 | 18.03 | F 87% | −0.02 | −0.10 | −0.30 | −0.14 |
| 80 | 18.10 | F 87% | 0.00 | −0.14 | −0.06 | −0.07 |
| 81 | 18.52 | F 89% | 0.21 | −0.01 | 0.04 | 0.08 |
| 82 | 18.65 | F 93% | 0.30 | 0.17 | 0.25 | 0.24 |
| 83 | 18.69 | F 86% | −0.07 | −0.19 | −0.07 | −0.11 |
| 84 | 19.12 | F 90% | 0.16 | −0.16 | 0.21 | 0.07 |

Over the whole mesh, with the branches numbered by frequency at each wave vector:

| Branch | Range (THz) | Mean γ | Its standard deviation | Heat capacity at 300 K (k) | Mostly |
| --- | --- | --- | --- | --- | --- |
| 1 | 0.28i to 1.09 | 0.77 | 1.20 | 0.972 | Sb 51% |
| 2 | 0.07 to 1.40 | 0.91 | 0.54 | 0.995 | Sb 51% |
| 3 | 0.34 to 1.68 | 0.92 | 0.50 | 0.996 | Sb 52% |
| 4 | 0.97 to 1.74 | 0.83 | 0.43 | 0.996 | Sb 52% |
| 5 | 1.23 to 1.84 | 0.80 | 0.33 | 0.995 | Sb 48% |
| 6 | 1.37 to 1.97 | 1.04 | 0.34 | 0.994 | Sb 51% |
| 7 | 1.48 to 2.10 | 1.01 | 0.35 | 0.993 | Sb 52% |
| 8 | 1.70 to 2.24 | 1.16 | 0.30 | 0.992 | Sb 50% |
| 9 | 1.85 to 2.34 | 1.16 | 0.31 | 0.990 | Sb 49% |
| 10 | 1.99 to 2.47 | 1.27 | 0.36 | 0.989 | Sb 50% |
| 11 | 2.15 to 2.65 | 1.25 | 0.43 | 0.988 | F 52% |
| 12 | 2.22 to 2.77 | 1.08 | 0.36 | 0.986 | F 52% |
| 13 | 2.39 to 2.92 | 1.12 | 0.31 | 0.985 | F 53% |
| 14 | 2.47 to 2.98 | 1.08 | 0.27 | 0.984 | F 55% |
| 15 | 2.56 to 3.09 | 1.17 | 0.27 | 0.982 | F 52% |
| 16 | 2.75 to 3.24 | 1.18 | 0.22 | 0.981 | F 56% |
| 17 | 2.95 to 3.44 | 1.28 | 0.27 | 0.979 | F 55% |
| 18 | 3.07 to 3.49 | 1.18 | 0.20 | 0.977 | F 59% |
| 19 | 3.25 to 3.57 | 1.25 | 0.23 | 0.975 | F 60% |
| 20 | 3.41 to 3.65 | 1.29 | 0.22 | 0.974 | F 63% |
| 21 | 3.55 to 3.80 | 1.29 | 0.21 | 0.972 | F 66% |
| 22 | 3.73 to 4.00 | 1.12 | 0.21 | 0.969 | F 65% |
| 23 | 3.86 to 4.06 | 1.33 | 0.17 | 0.967 | F 70% |
| 24 | 3.96 to 4.18 | 1.35 | 0.27 | 0.965 | F 71% |
| 25 | 4.10 to 4.39 | 1.19 | 0.22 | 0.963 | F 74% |
| 26 | 4.26 to 4.53 | 1.17 | 0.29 | 0.960 | F 72% |
| 27 | 4.38 to 4.62 | 0.89 | 0.24 | 0.958 | F 72% |
| 28 | 4.54 to 4.77 | 0.83 | 0.17 | 0.955 | F 73% |
| 29 | 4.61 to 4.90 | 0.87 | 0.15 | 0.954 | F 76% |
| 30 | 4.72 to 4.97 | 1.02 | 0.23 | 0.952 | F 79% |
| 31 | 4.87 to 5.24 | 0.80 | 0.25 | 0.948 | F 81% |
| 32 | 5.13 to 5.40 | 0.78 | 0.19 | 0.943 | F 82% |
| 33 | 5.31 to 5.74 | 0.72 | 0.13 | 0.938 | F 83% |
| 34 | 5.48 to 6.03 | 0.70 | 0.22 | 0.932 | F 82% |
| 35 | 5.65 to 6.10 | 0.57 | 0.17 | 0.929 | F 82% |
| 36 | 5.80 to 6.24 | 0.78 | 0.17 | 0.926 | F 82% |
| 37 | 5.97 to 6.41 | 0.83 | 0.18 | 0.923 | F 84% |
| 38 | 6.19 to 6.57 | 0.73 | 0.17 | 0.918 | F 80% |
| 39 | 6.30 to 6.68 | 0.81 | 0.19 | 0.915 | F 81% |
| 40 | 6.52 to 6.88 | 0.76 | 0.22 | 0.911 | F 84% |
| 41 | 6.71 to 6.95 | 0.54 | 0.14 | 0.906 | F 78% |
| 42 | 6.84 to 7.03 | 0.42 | 0.18 | 0.904 | F 80% |
| 43 | 6.97 to 7.23 | 0.31 | 0.20 | 0.899 | F 86% |
| 44 | 7.06 to 7.35 | 0.40 | 0.12 | 0.895 | F 87% |
| 45 | 7.30 to 7.49 | 0.49 | 0.10 | 0.891 | F 87% |
| 46 | 7.42 to 7.67 | 0.50 | 0.09 | 0.888 | F 87% |
| 47 | 7.50 to 7.78 | 0.54 | 0.09 | 0.884 | F 87% |
| 48 | 7.67 to 7.97 | 0.63 | 0.08 | 0.880 | F 88% |
| 49 | 7.83 to 8.06 | 0.65 | 0.06 | 0.876 | F 85% |
| 50 | 7.94 to 8.19 | 0.59 | 0.10 | 0.872 | F 86% |
| 51 | 8.12 to 8.44 | 0.57 | 0.10 | 0.867 | F 87% |
| 52 | 8.29 to 8.60 | 0.61 | 0.08 | 0.862 | F 86% |
| 53 | 8.38 to 8.70 | 0.54 | 0.09 | 0.857 | F 87% |
| 54 | 8.62 to 8.82 | 0.47 | 0.12 | 0.852 | F 84% |
| 55 | 8.69 to 8.94 | 0.52 | 0.10 | 0.849 | F 82% |
| 56 | 8.86 to 9.12 | 0.60 | 0.14 | 0.845 | F 86% |
| 57 | 8.96 to 9.26 | 0.61 | 0.10 | 0.841 | F 85% |
| 58 | 9.23 to 9.46 | 0.78 | 0.16 | 0.832 | F 84% |
| 59 | 9.31 to 9.55 | 0.70 | 0.12 | 0.829 | F 89% |
| 60 | 9.68 to 10.26 | 0.61 | 0.08 | 0.807 | F 73% |
| 61 | 10.14 to 10.66 | 0.66 | 0.13 | 0.799 | F 71% |
| 62 | 10.57 to 10.94 | 1.11 | 0.28 | 0.786 | F 84% |
| 63 | 10.90 to 11.49 | 0.82 | 0.10 | 0.775 | F 80% |
| 64 | 11.25 to 11.88 | 0.76 | 0.09 | 0.760 | F 83% |
| 65 | 12.16 to 12.87 | 0.65 | 0.10 | 0.727 | F 91% |
| 66 | 12.72 to 13.21 | 0.53 | 0.11 | 0.708 | F 92% |
| 67 | 13.24 to 13.98 | 0.54 | 0.07 | 0.681 | F 90% |
| 68 | 13.84 to 14.56 | 0.45 | 0.07 | 0.664 | F 90% |
| 69 | 14.45 to 14.75 | 0.20 | 0.06 | 0.648 | F 91% |
| 70 | 14.69 to 15.34 | 0.11 | 0.07 | 0.636 | F 89% |
| 71 | 15.35 to 15.71 | −0.40 | 0.07 | 0.615 | F 88% |
| 72 | 15.49 to 15.83 | −0.21 | 0.17 | 0.609 | F 87% |
| 73 | 15.70 to 15.98 | 0.11 | 0.16 | 0.603 | F 86% |
| 74 | 15.77 to 16.30 | 0.03 | 0.18 | 0.597 | F 85% |
| 75 | 16.30 to 16.59 | −0.32 | 0.13 | 0.580 | F 87% |
| 76 | 16.45 to 16.95 | −0.28 | 0.08 | 0.566 | F 87% |
| 77 | 16.90 to 17.41 | −0.13 | 0.04 | 0.554 | F 86% |
| 78 | 17.07 to 17.97 | −0.10 | 0.03 | 0.535 | F 86% |
| 79 | 17.62 to 18.28 | −0.05 | 0.05 | 0.522 | F 87% |
| 80 | 18.13 to 18.48 | 0.06 | 0.07 | 0.510 | F 90% |
| 81 | 18.38 to 18.61 | 0.09 | 0.05 | 0.505 | F 90% |
| 82 | 18.57 to 18.86 | 0.00 | 0.08 | 0.498 | F 89% |
| 83 | 18.71 to 19.09 | 0.01 | 0.05 | 0.489 | F 88% |
| 84 | 19.05 to 19.76 | 0.02 | 0.04 | 0.479 | F 86% |

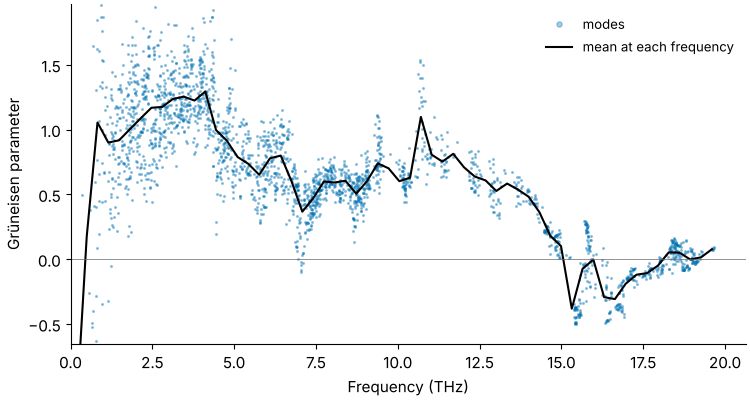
The volume Grüneisen parameters of 2,500 modes of S1 picked at random from the mesh, of which 6 lie outside the plot. A positive one softens as the crystal swells. Modes with a negative one hold 7.7% of the heat capacity at 300 K.

#### Expansion to first order

Warming at a fixed cell builds up a thermal pressure, positive in compression, whose slope with temperature is Σ c·γᵢ/V over the modes, where c is a mode's heat capacity. Letting the cell yield turns that into α = S·Σ c·γ/V. At 300 K, Cv = 2.5287 k per atom and V = 14.640 Å³ per atom, so Cv/V = 2.3848 MPa/K.

| Direction | γ, weighted by heat capacity | Thermal pressure's slope (MPa/K) | α (10⁻⁶/K) |
| --- | --- | --- | --- |
| xx | 0.663 | 1.581 | 19.34 |
| yy | 0.786 | 1.876 | 32.65 |
| zz | 0.764 | 1.821 | 17.63 |
| yz | 0.025 | 0.059 | 21.94 |
| xz | 0.000 | 0.000 | 0.01 |
| xy | 0.000 | 0.000 | 0.01 |

The first three add up to a volume coefficient of 69.6×10⁻⁶/K, and the shears are engineering strains. The tensor's principal values are 11.8, 19.3, 38.4×10⁻⁶/K. Zero-point motion alone swells the static cell by 0.83% in volume. The heat capacity at constant pressure adds T·V·α·C·α, which is 0.0398 k per atom at 300 K.

| T (K) | γ = αBV/Cv | α along a (10⁻⁶/K) | along b | along c | α volume | Volume over the static one (%) | Cp (J/(K mol of atoms)) |
| --- | --- | --- | --- | --- | --- | --- | --- |
| 30 | 1.160 | 9.70 | 2.28 | 0.52 | 13.23 | 0.848 | 2.561 |
| 40 | 1.146 | 13.03 | 4.18 | 2.11 | 20.29 | 0.864 | 3.975 |
| 50 | 1.118 | 15.78 | 6.00 | 3.79 | 26.73 | 0.888 | 5.373 |
| 75 | 1.036 | 20.99 | 9.73 | 7.40 | 39.60 | 0.972 | 8.603 |
| 100 | 0.969 | 24.64 | 12.38 | 10.02 | 48.67 | 1.083 | 11.326 |
| 125 | 0.916 | 27.19 | 14.26 | 11.86 | 55.02 | 1.213 | 13.564 |
| 150 | 0.873 | 28.96 | 15.65 | 13.14 | 59.48 | 1.356 | 15.403 |
| 200 | 0.811 | 31.04 | 17.49 | 14.69 | 64.94 | 1.669 | 18.165 |
| 250 | 0.770 | 32.08 | 18.61 | 15.51 | 67.89 | 2.002 | 20.049 |
| 300 | 0.743 | 32.64 | 19.34 | 16.00 | 69.62 | 2.346 | 21.356 |
| 350 | 0.725 | 32.97 | 19.82 | 16.30 | 70.70 | 2.697 | 22.287 |
| 400 | 0.712 | 33.17 | 20.16 | 16.50 | 71.42 | 3.052 | 22.971 |
| 450 | 0.703 | 33.31 | 20.41 | 16.64 | 71.92 | 3.410 | 23.490 |
| 500 | 0.696 | 33.40 | 20.59 | 16.74 | 72.28 | 3.771 | 23.896 |
| 600 | 0.687 | 33.52 | 20.84 | 16.87 | 72.75 | 4.496 | 24.490 |
| 700 | 0.681 | 33.59 | 20.99 | 16.95 | 73.04 | 5.225 | 24.911 |

Under 30 K the mesh is too coarse for the few modes that count. By 800 K the strain from warming has passed 1.7% in the mean or 3% in one direction, and a theory of first order gives no value.

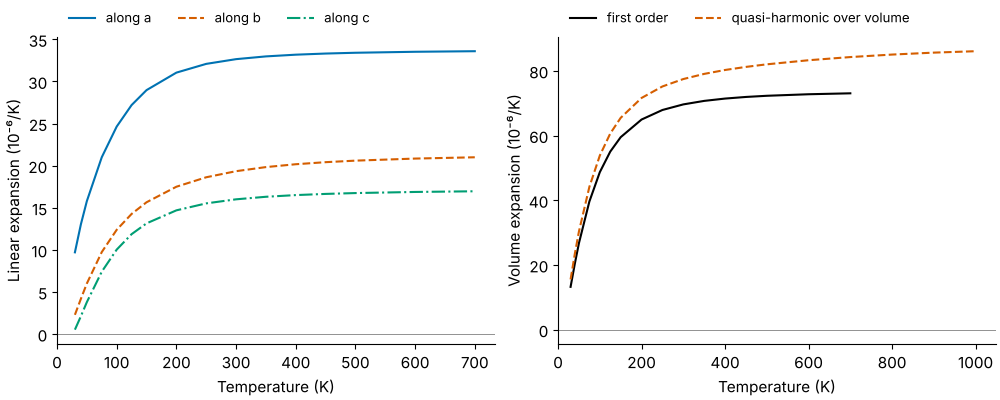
The coefficients of thermal expansion of S1, along the conventional cell's axes to first order (left) and of its volume (right). The first-order curves end before the strain from warming passes 1.7% in the mean or 3% in one direction. The quasi-harmonic curve ends where its least free energy leaves the volumes in the fit, or at 1,000 K.

#### The quasi-harmonic approximation over volume

At each of these volumes the cell's shape and the atoms were relaxed in the static potential, and the phonons were calculated again. Energies are in meV per atom, the static one being measured from the static minimum.

| Change (%) | Volume (Å³/atom) | Static energy | Static pressure (GPa) | Lowest mode (THz) | Mean (THz) | Phonons' free energy at 0 K | 300 K | 600 K | 900 K | In the fit |
| --- | --- | --- | --- | --- | --- | --- | --- | --- | --- | --- |
| −3.5 | 14.127 | 1.51 | 0.983 | 0.27i | 8.226 | 51.03 | 10.03 | −98.62 | −245.46 | yes |
| −2.0 | 14.347 | 0.48 | 0.535 | 0.28i | 8.172 | 50.69 | 9.09 | −100.41 | −248.13 | yes |
| −1.0 | 14.493 | 0.12 | 0.260 | 0.28i | 8.138 | 50.48 | 8.48 | −101.58 | −249.87 | yes |
| 0.0 | 14.640 | 0.00 | 0.000 | 0.28i | 8.106 | 50.28 | 7.92 | −102.65 | −251.46 | yes |
| 1.0 | 14.786 | 0.11 | −0.248 | 0.29i | 8.075 | 50.10 | 7.39 | −103.67 | −252.98 | yes |
| 2.0 | 14.932 | 0.45 | −0.485 | 0.28i | 8.042 | 49.89 | 6.77 | −104.86 | −254.75 | yes |
| 3.5 | 15.152 | 1.35 | −0.815 | 0.29i | 7.994 | 49.59 | 5.92 | −106.50 | −257.19 | yes |
| 5.0 | 15.372 | 2.67 | −1.116 | 0.28i | 7.950 | 49.32 | 5.09 | −108.10 | −259.57 | yes |
| 7.0 | 15.664 | 5.05 | −1.473 | 0.30i | 7.893 | 48.97 | 4.04 | −110.11 | −262.56 | yes |
| 9.5 | 16.030 | 8.86 | −1.859 | 0.29i | 7.829 | 48.57 | 2.81 | −112.49 | −266.11 | yes |

Modes that are imaginary or under 0.1 THz are left out of the sums, and take their entropy with them. So the fit uses the longest run of volumes round the static one in which a real lowest mode keeps a third of its frequency, the share that is left out changes by under 0.05%, the cell relaxed, and the results lie on smooth curves.

The static energy is fitted by a third-order Birch–Murnaghan curve, which gives the calculated pressures within 0.01 GPa, and the phonons' free energy by a parabola, which misses it at 300 K by at most 0.055 meV per atom. Their sum F is least at the equilibrium volume. There B = V·∂²F/∂V², α = (∂s/∂V)/B with s the entropy, and Cp = Cv + T·V·B·α².

| T (K) | Volume (Å³/atom) | B (GPa) | α volume (10⁻⁶/K) | The same to first order | Cp (J/(K mol of atoms)) |
| --- | --- | --- | --- | --- | --- |
| 0 | 14.7658 | 25.1 | 0.0 | 0.0 | 0.000 |
| 50 | 14.7753 | 25.0 | 30.3 | 26.7 | 5.442 |
| 75 | 14.7891 | 24.9 | 44.1 | 39.6 | 8.685 |
| 100 | 14.8072 | 24.8 | 53.8 | 48.7 | 11.415 |
| 125 | 14.8286 | 24.6 | 60.6 | 55.0 | 13.656 |
| 150 | 14.8519 | 24.5 | 65.5 | 59.5 | 15.496 |
| 200 | 14.9033 | 24.2 | 71.6 | 64.9 | 18.259 |
| 250 | 14.9580 | 23.9 | 75.2 | 67.9 | 20.146 |
| 300 | 15.0156 | 23.6 | 77.4 | 69.6 | 21.458 |
| 350 | 15.0741 | 23.4 | 79.0 | 70.7 | 22.395 |
| 400 | 15.1345 | 23.1 | 80.2 | 71.4 | 23.087 |
| 450 | 15.1954 | 22.8 | 81.2 | 71.9 | 23.614 |
| 500 | 15.2577 | 22.5 | 82.0 | 72.3 | 24.029 |
| 600 | 15.3843 | 22.0 | 83.3 | 72.8 | 24.643 |
| 700 | 15.5137 | 21.5 | 84.2 | 73.0 | 25.084 |
| 800 | 15.6455 | 21.0 | 85.0 | none | 25.425 |
| 900 | 15.7797 | 20.6 | 85.6 | none | 25.705 |
| 1000 | 15.9157 | 20.2 | 86.1 | none | 25.944 |

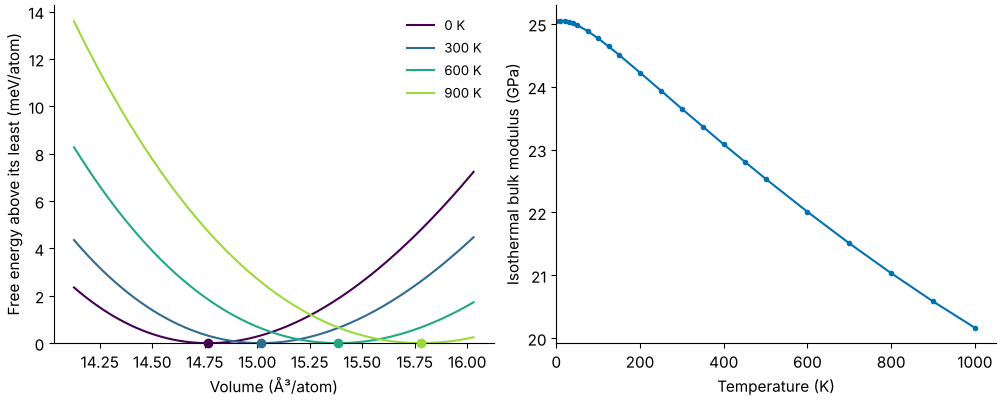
The fitted quasi-harmonic free energy of S1 against volume, each curve measured from its own lowest value, with a dot on each minimum that lies inside the range (left). The bulk modulus is the curvature at the minimum (right).

#### Error bars

The first-order calculation was repeated with a supercell of 1204 atoms, a mesh of 10×6×4 and strains of ±1.0%. Its lowest mode is 0.41i THz. At 300 K the two runs give the following.

| Run | α along a (10⁻⁶/K) | along b | along c | α volume | γ = αBV/Cv | Static B (GPa) | Cp (J/(K mol of atoms)) | Entropy (J/(K mol of atoms)) |
| --- | --- | --- | --- | --- | --- | --- | --- | --- |
| Main | 32.64 | 19.34 | 16.00 | 69.62 | 0.74 | 25.45 | 21.36 | 26.98 |
| Repeated | 32.23 | 18.59 | 19.52 | 72.17 | 0.77 | 25.42 | 21.37 | 26.95 |

The fit over volume was repeated without an outer volume.

| Fit | B (GPa) | α volume (10⁻⁶/K) |
| --- | --- | --- |
| All volumes | 23.65 | 77.45 |
| Without the smallest | 23.67 | 77.34 |
| Without the largest | 23.55 | 78.13 |

The potential was tested against r²SCAN+rVV10 in a cell of 28 atoms of S1, at rest and with every atom moved at random by about 0.06 Å along each axis, one way and then the opposite way. The part of the forces that changes sign is harmonic, and the part that keeps its sign is anharmonic.

| Part | DFT's rms force (eV/Å) | The potential's over DFT's, by least squares | Rms miss |
| --- | --- | --- | --- |
| Harmonic | 1.3190 | 0.98 | 5% |
| Anharmonic | 0.4360 | 0.98 | 3% |

Scaling each set of constants to match DFT gives a further row. The expansion goes as the cubic constants over the square of the harmonic ones, γ as their plain ratio, B as the harmonic ones, and the entropy as −1.5R times their logarithm.

| Value | Source | Arithmetic | Change |
| --- | --- | --- | --- |
| Volume expansion, first order (10⁻⁶/K) | supercell, mesh and strain | 72.17 − 69.62 | 2.55 |
| Volume expansion, first order (10⁻⁶/K) | the two theories | 77.45 − 69.62 | 7.83 |
| Volume expansion, first order (10⁻⁶/K) | the potential against DFT | 69.62 × (0.98²/0.98 − 1) | −1.39 |
| Volume expansion, quasi-harmonic over volume (10⁻⁶/K) | the two theories | 69.62 − 77.45 | −7.83 |
| Volume expansion, quasi-harmonic over volume (10⁻⁶/K) | the fit's range | 78.13 − 77.45 | 0.68 |
| Volume expansion, quasi-harmonic over volume (10⁻⁶/K) | the potential against DFT | 77.45 × (0.98²/0.98 − 1) | −1.55 |
| Grüneisen parameter, αBV/Cv | supercell, mesh and strain | 0.77 − 0.74 | 0.03 |
| Grüneisen parameter, αBV/Cv | the two theories | 7.83 × 0.0107, which is BV/Cv in 10⁶ K | 0.08 |
| Grüneisen parameter, αBV/Cv | the potential against DFT | 0.74 × (0.98/0.98 − 1) | 0.00 |
| Cp (J/(K mol of atoms)) | supercell, mesh and strain | 21.37 − 21.36 | 0.01 |
| Cp (J/(K mol of atoms)) | the expansion's bar | 2 × 8.35/69.62 × 0.33, which is Cp − Cv | 0.08 |
| Vibrational entropy (J/(K mol of atoms)) | supercell, mesh and strain | 26.95 − 26.98 | −0.03 |
| Vibrational entropy (J/(K mol of atoms)) | the potential against DFT | 1.5R × ln 0.98 | −0.25 |
| Static bulk modulus (GPa) | supercell, mesh and strain | 25.42 − 25.45 | −0.03 |
| Static bulk modulus (GPa) | the potential against DFT | 25.45 × (1/0.98 − 1) | 0.52 |
| Bulk modulus, quasi-harmonic over volume (GPa) | the fit's range | 23.55 − 23.65 | −0.10 |
| Bulk modulus, quasi-harmonic over volume (GPa) | the potential against DFT | 23.65 × (1/0.98 − 1) | 0.48 |

A value's bar is the root of the sum of the squares of its changes, and at least one in the last place that is printed.

### The polymorph's values

| At 300 K | Value | Error bar | The bar covers |
| --- | --- | --- | --- |
| Volume expansion, first order (10⁻⁶/K) | 69.6 | ±8.4 | supercell, mesh and strain; the two theories; the potential against DFT |
| Volume expansion, quasi-harmonic over volume (10⁻⁶/K) | 77.4 | ±8.0 | the two theories; the fit's range; the potential against DFT |
| Grüneisen parameter, αBV/Cv | 0.74 | ±0.09 | supercell, mesh and strain; the two theories; the potential against DFT |
| Cp (J/(K mol of atoms)) | 21.36 | ±0.08 | supercell, mesh and strain; the expansion's bar |
| Vibrational entropy (J/(K mol of atoms)) | 26.98 | ±0.25 | supercell, mesh and strain; the potential against DFT |
| Static bulk modulus (GPa) | 25.4 | ±0.5 | supercell, mesh and strain; the potential against DFT |
| Bulk modulus, quasi-harmonic over volume (GPa) | 23.6 | ±0.5 | the fit's range; the potential against DFT |
| Cp (J/(g K)) | 0.521 | ±0.002 | supercell, mesh and strain; the expansion's bar |
| Debye temperature of the hot limit, from the mean square frequency (K) | 600 | not calculated | nothing |

The linear expansion of S1 at 300 K, to first order and in 10⁻⁶/K, is:

| Run | Along a | Along b | Along c | Least principal value | Middle | Greatest |
| --- | --- | --- | --- | --- | --- | --- |
| Main | 32.6 | 19.3 | 16.0 | 11.8 | 19.3 | 38.4 |
| Repeated with other settings | 32.2 | 18.6 | 19.5 | 13.6 | 18.6 | 39.9 |

As a test, six supercells were drawn from the harmonic phonons' own distribution of displacements, with zero-point motion. This is the rms force that the harmonic constants miss in them, as a share of the whole, at the first of 100, 300 and 600 K where it passes 40%. The test's supercell is smaller than the phonons', and has harmonic constants of its own. A large share need not shift an element's mean frequency much.

| T (K) | All atoms of S1 | F | Ga | Sb |
| --- | --- | --- | --- | --- |
| 600 | 42% | 43% | 37% | 40% |

No bar covers anharmonicity beyond the quasi-harmonic level or the functional's error. The test against DFT enters only as overall ratios of the forces in a fixed cell, and strains nothing, so the potential's error can be far over these bars, most of all in the bulk modulus. With the force constants interpolated between the supercell's own wave vectors, S1 has imaginary modes down to 0.35i THz, which are left out of any sum that meets them. At q = (−1/8, −1/8, 0) in the conventional cell's reciprocal axes, interpolation gives 0.32i THz, and a supercell that holds that wave vector gives 0.32 THz. So that mode is an artefact of the interpolation. False softness tends to overstate the atoms' thermal motion, and makes other values that hang on the lowest modes less sure. In S1 42% of the rms force at 600 K isn't harmonic, so its values at that temperature and above are rough. No separate long-range electric term is added to the phonons, so the splitting of longitudinal from transverse optical modes is missing at Γ and rough near it. Values above room temperature assume that the phase survives.

## Inelastic neutron scattering of polymorph S1

The phonons here are calculated in the learned interatomic potential that was used for the structure search.

A neutron that creates a phonon loses that phonon's energy, so the scattering at each momentum transfer Q maps the spectrum. For one mode of angular frequency ω and eigenvector e, the strength is |Σ b·exp(−Q·U·Q/2)·(Q·e)/√m|²·(n + 1)·ħ/(2ω). Σ runs over the primitive cell's N atoms, b is the natural element's coherent scattering length in pymatgen's table, U the atom's mean square displacement, m its mass and n the mode's occupation. The dynamical matrix is taken at Q with the atoms' positions in its phases, so e already holds the phase factor through which the atoms interfere. S(Q, E) is the sum of the strengths in an energy bin, averaged over the directions of Q, and divided by N and by the bin's width. Modes under 0.1 THz are left out.

### Polymorph S1

The phonons are the learned potential's, from a supercell of 2604 atoms. In each of 40 shells of Q, 0.25 1/Å thick, 100 vectors were drawn at random. The table gives S(Q, E) in thousandths of fm² per meV and atom, averaged over ranges of Q in 1/Å. Empty rows are skipped. Below the optical modes the scattering comes from few of the vectors, and is the least sure. Warming fills the low modes, but its thermal factor also weakens every one-phonon line, so the warm spectrum can lie under the cold one at high energies.

| Energy (meV) | 20 K, Q 0 to 2 | 20 K, Q 2 to 4 | 20 K, Q 4 to 6 | 20 K, Q 6 to 8 | 20 K, Q 8 to 10 | 300 K, Q 2 to 10 |
| --- | --- | --- | --- | --- | --- | --- |
| 0.0 to 2.1 | 1.2 | 25.9 | 53.1 | 72.2 | 70.5 | 313.0 |
| 2.1 to 4.2 | 3.6 | 44.6 | 119.2 | 182.1 | 248.9 | 448.3 |
| 4.2 to 6.4 | 3.9 | 47.7 | 120.8 | 207.0 | 290.9 | 351.1 |
| 6.4 to 8.5 | 4.5 | 53.8 | 128.3 | 231.0 | 292.1 | 297.5 |
| 8.5 to 10.6 | 4.0 | 38.7 | 103.4 | 171.6 | 230.0 | 182.7 |
| 10.6 to 12.7 | 3.5 | 38.3 | 94.1 | 169.4 | 214.9 | 150.0 |
| 12.7 to 14.9 | 2.8 | 34.6 | 87.6 | 152.5 | 194.9 | 120.9 |
| 14.9 to 17.0 | 2.6 | 32.3 | 78.5 | 137.7 | 181.5 | 98.2 |
| 17.0 to 19.1 | 2.5 | 29.0 | 71.4 | 124.3 | 165.3 | 79.8 |
| 19.1 to 21.2 | 2.2 | 26.1 | 66.0 | 106.2 | 150.7 | 66.9 |
| 21.2 to 23.4 | 1.1 | 16.6 | 38.5 | 68.3 | 88.9 | 37.9 |
| 23.4 to 25.5 | 2.0 | 20.1 | 49.9 | 87.9 | 119.0 | 46.7 |
| 25.5 to 27.6 | 2.1 | 19.5 | 49.4 | 84.1 | 116.8 | 45.9 |
| 27.6 to 29.7 | 2.5 | 18.3 | 44.7 | 81.1 | 111.2 | 40.3 |
| 29.7 to 31.9 | 3.1 | 19.0 | 46.7 | 85.1 | 115.7 | 38.6 |
| 31.9 to 34.0 | 3.3 | 16.3 | 40.9 | 73.7 | 103.0 | 34.1 |
| 34.0 to 36.1 | 2.9 | 13.9 | 34.1 | 60.2 | 86.7 | 28.1 |
| 36.1 to 38.2 | 3.2 | 14.3 | 33.7 | 63.2 | 88.6 | 28.1 |
| 38.2 to 40.4 | 2.1 | 7.3 | 19.3 | 35.7 | 52.1 | 15.3 |
| 40.4 to 42.5 | 0.7 | 4.2 | 10.8 | 19.6 | 27.6 | 10.2 |
| 42.5 to 44.6 | 0.9 | 5.4 | 12.8 | 22.5 | 33.9 | 11.5 |
| 44.6 to 46.7 | 0.7 | 4.2 | 10.2 | 18.0 | 28.5 | 9.1 |
| 46.7 to 48.9 | 0.6 | 3.6 | 8.3 | 15.5 | 22.6 | 7.4 |
| 48.9 to 51.0 | 0.1 | 1.2 | 3.2 | 6.0 | 7.8 | 2.9 |
| 51.0 to 53.1 | 0.2 | 2.8 | 6.8 | 11.8 | 18.2 | 6.0 |
| 53.1 to 55.2 | 0.2 | 2.6 | 6.6 | 10.4 | 16.1 | 5.4 |
| 55.2 to 57.4 | 0.5 | 2.6 | 6.5 | 11.9 | 17.5 | 5.8 |
| 57.4 to 59.5 | 0.4 | 3.0 | 7.9 | 12.0 | 18.9 | 6.1 |
| 59.5 to 61.6 | 0.8 | 4.2 | 11.4 | 18.5 | 28.9 | 8.7 |
| 61.6 to 63.7 | 0.3 | 1.5 | 4.3 | 7.2 | 11.0 | 3.2 |
| 63.7 to 65.9 | 1.4 | 8.3 | 21.0 | 33.4 | 56.0 | 15.7 |
| 65.9 to 68.0 | 0.4 | 2.7 | 8.0 | 12.2 | 18.4 | 5.2 |
| 68.0 to 70.1 | 0.4 | 2.9 | 8.0 | 12.8 | 19.7 | 5.0 |
| 70.1 to 72.2 | 0.4 | 2.3 | 6.5 | 9.8 | 14.9 | 3.9 |
| 72.2 to 74.4 | 0.6 | 2.4 | 6.4 | 10.9 | 15.7 | 4.4 |
| 74.4 to 76.5 | 1.4 | 5.1 | 12.7 | 22.0 | 35.4 | 9.8 |
| 76.5 to 78.6 | 1.2 | 4.0 | 10.2 | 19.3 | 28.7 | 7.8 |
| 78.6 to 80.7 | 0.6 | 2.2 | 5.9 | 10.1 | 15.7 | 3.9 |
| 80.7 to 82.9 | 0.0 | 0.1 | 0.4 | 0.7 | 1.3 | 0.3 |

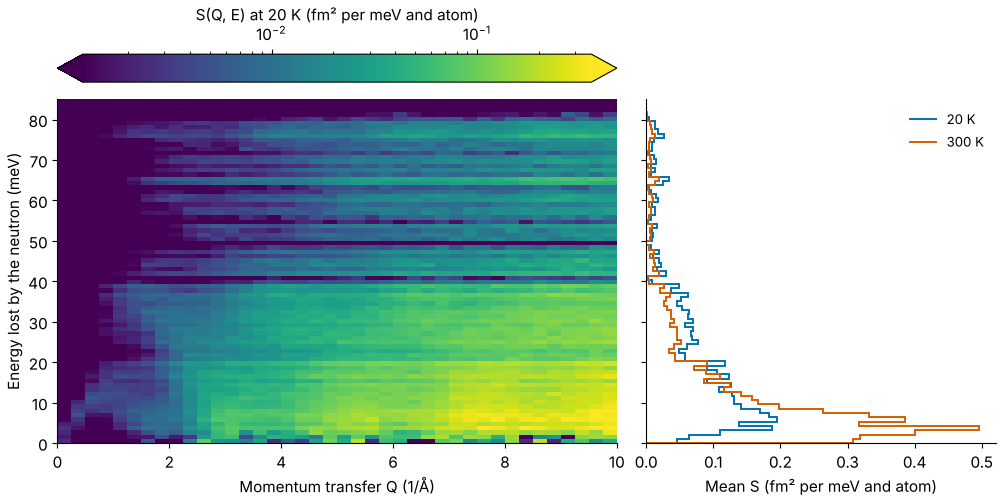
The coherent one-phonon scattering by a powder of S1 at 20 K (left, on a logarithmic scale), and its mean over Q from 2 to 10 1/Å at two temperatures (right). The speckle comes from sampling 100 vectors in each shell of Q.

These are the peaks of the mean spectrum at 20 K. A peak is a bin, 1.06 meV wide, that stands over three combined standard errors above the dip between it and any higher one. The search starts after the first bin that lies wholly above 0.1 THz, and at most the ten highest are listed.

| Energy (meV) | THz | S (fm² per meV and atom) | Standard error of S over ten batches of directions |
| --- | --- | --- | --- |
| 3.7 | 0.90 | 0.1869 | ±0.0053 |
| 5.8 | 1.41 | 0.1949 | ±0.0037 |
| 14.3 | 3.47 | 0.1262 | ±0.0024 |
| 16.5 | 3.98 | 0.1237 | ±0.0021 |
| 19.7 | 4.75 | 0.1172 | ±0.0017 |
| 25.0 | 6.04 | 0.0778 | ±0.0012 |
| 30.3 | 7.32 | 0.0705 | ±0.0012 |
| 36.7 | 8.86 | 0.0629 | ±0.0010 |
| 38.8 | 9.38 | 0.0488 | ±0.0006 |
| 65.3 | 15.80 | 0.0340 | ±0.0007 |

### Limits

As a test, six supercells were drawn from the harmonic phonons' own distribution of displacements, with zero-point motion. This is the rms force that the harmonic constants miss in them, as a share of the whole, at the first of 100, 300 and 600 K where it passes 40%. The test's supercell is smaller than the phonons', and has harmonic constants of its own. A large share need not shift an element's mean frequency much.

| T (K) | All atoms of S1 | F | Ga | Sb |
| --- | --- | --- | --- | --- |
| 600 | 42% | 43% | 37% | 40% |

The bars cover the sampling alone. Incoherent scattering, absorption, scattering by several phonons and the modes' widths are left out, as is which Q and E an instrument can reach. With the force constants interpolated between the supercell's own wave vectors, S1 has imaginary modes down to 0.35i THz, which are left out of any sum that meets them. At q = (−1/8, −1/8, 0) in the conventional cell's reciprocal axes, interpolation gives 0.32i THz, and a supercell that holds that wave vector gives 0.32 THz. So that mode is an artefact of the interpolation. False softness tends to overstate the atoms' thermal motion, and makes other values that hang on the lowest modes less sure. In S1 42% of the rms force at 600 K isn't harmonic, so its values at that temperature and above are rough. No separate long-range electric term is added to the phonons, so the splitting of longitudinal from transverse optical modes is missing at Γ and rough near it.

## Powder patterns and thermal motion of polymorph S1

DFT here is VASP in r²SCAN+rVV10.

The phonons here are calculated in the learned interatomic potential that was used for the structure search.

A powder pattern is how a laboratory would recognise the phase. The lines' places follow from the cell by Bragg's law, λ = 2d sin θ, and their strengths from the structure factor F = Σ f·exp(−2π² g·U·g)·exp(2πi g·r), summed over the atoms. Here g is the reciprocal vector of length 1/d, r an atom's place, U its tensor of mean square displacements, and f its scattering strength. For X-rays f starts at the atomic number and falls with sin θ/λ, and for neutrons it's a fixed length, which doesn't grow with the atomic number. Both come from standard tables for neutral, natural atoms. The wavelength is set to λ = 1.5406 Å (copper Kα₁) throughout.

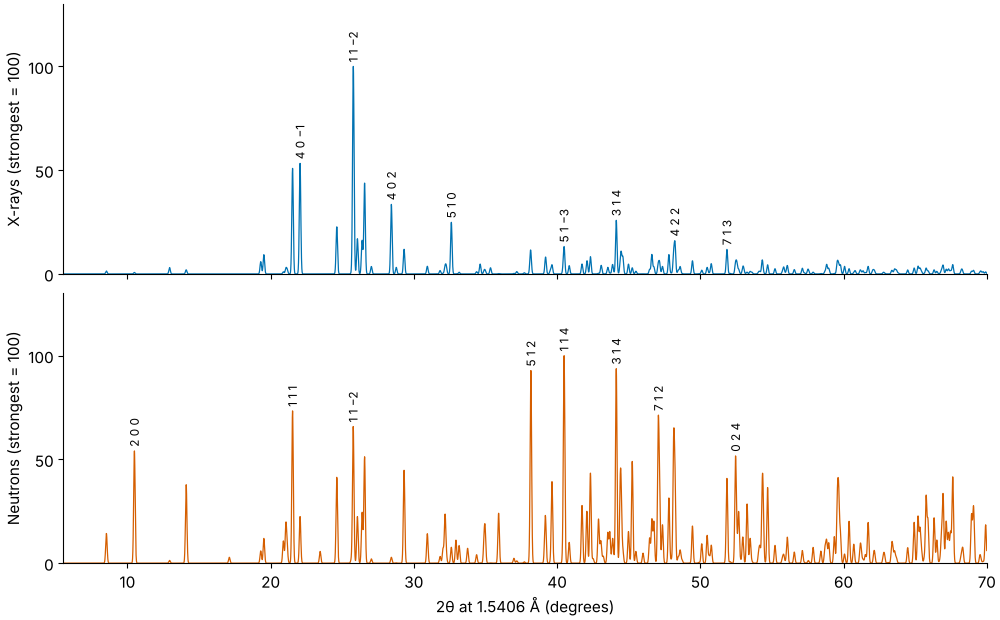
The calculated powder pattern of S1, for X-rays (top) and neutrons (bottom). Lines are given a full width of 0.12°, and some strong peaks are labelled, in the conventional cell of S1, by the reflection that adds the most at their top.

### Polymorph S1

DFT's static cell, in C2, has a = 16.746, b = 4.683 and c = 10.336 Å, with α = 90.0°, β = 95.3° and γ = 90.0°. The thermal strain comes from the learned potential's phonons in twelve strained cells. To first order it is the elastic compliance times Σ E·γ/V, where E is a mode's energy with its zero-point part, γ its Grüneisen tensor and V the volume. At 300 K that gives 1.04%, 0.71% and 0.55% along a, b and c. The cell then has a = 16.920, b = 4.716 and c = 10.393 Å, with α = 90.0°, β = 95.0° and γ = 90.0°, which is 2.4% larger in volume. The fractional coordinates are left as DFT's.

#### Thermal motion

An atom of mass m has U = Σ E·e·e*/(m·ω²), averaged over the mesh's wave vectors and summed over the branches, where E is a mode's energy with its zero-point part and e the atom's part of its eigenvector. These come from the learned potential's harmonic phonons, on a mesh of 14×8×6. A finite mesh misses a little of the longest waves' motion. At 300 K the distinct sites have the following, in Å², with B = 8π²U for the mean.

| Element and Wyckoff letter | x | y | z | Least U | Middle | Greatest | Mean U | B |
| --- | --- | --- | --- | --- | --- | --- | --- | --- |
| F c | 0.2635 | 0.8101 | 0.5662 | 0.0162 | 0.0238 | 0.0340 | 0.0247 | 1.95 |
| F c | 0.4994 | 0.5544 | 0.8709 | 0.0131 | 0.0269 | 0.0341 | 0.0247 | 1.95 |
| F c | 0.1250 | 0.8586 | 0.0140 | 0.0111 | 0.0174 | 0.0346 | 0.0210 | 1.66 |
| F c | 0.0127 | 0.5485 | 0.7434 | 0.0174 | 0.0223 | 0.0307 | 0.0235 | 1.85 |
| F c | 0.2832 | 0.4220 | 0.7552 | 0.0108 | 0.0210 | 0.0341 | 0.0219 | 1.73 |
| F c | 0.3819 | 0.1439 | 0.5807 | 0.0127 | 0.0234 | 0.0297 | 0.0219 | 1.73 |
| F c | 0.1291 | 0.4480 | 0.1802 | 0.0091 | 0.0202 | 0.0303 | 0.0199 | 1.57 |
| F c | 0.2921 | 0.4329 | 0.1980 | 0.0109 | 0.0221 | 0.0294 | 0.0208 | 1.64 |
| F c | 0.3838 | 0.5370 | 0.4037 | 0.0156 | 0.0220 | 0.0695 | 0.0357 | 2.82 |
| F b | 0.4998 | 0.8839 | 0.5002 | 0.0094 | 0.0317 | 0.0542 | 0.0318 | 2.51 |
| F c | 0.2109 | 0.3947 | 0.9710 | 0.0088 | 0.0143 | 0.0214 | 0.0148 | 1.17 |
| Ga c | 0.2117 | 0.6684 | 0.1086 | 0.0085 | 0.0094 | 0.0126 | 0.0102 | 0.80 |
| Sb c | 0.0689 | 0.2942 | 0.3397 | 0.0095 | 0.0117 | 0.0162 | 0.0125 | 0.98 |
| Sb a | 0.4998 | 0.2536 | 0.0002 | 0.0122 | 0.0128 | 0.0135 | 0.0129 | 1.02 |
| Sb c | 0.1705 | 0.6757 | 0.6439 | 0.0110 | 0.0140 | 0.0197 | 0.0149 | 1.18 |

| T (K) | Mean U of F | Mean U of Ga | Mean U of Sb |
| --- | --- | --- | --- |
| 0 | 0.0048 | 0.0016 | 0.0016 |
| 100 | 0.0092 | 0.0038 | 0.0048 |
| 200 | 0.0161 | 0.0069 | 0.0091 |
| 300 | 0.0233 | 0.0102 | 0.0135 |
| 400 | 0.0307 | 0.0134 | 0.0180 |
| 600 | 0.0456 | 0.0200 | 0.0269 |
| 900 | 0.0682 | 0.0300 | 0.0403 |

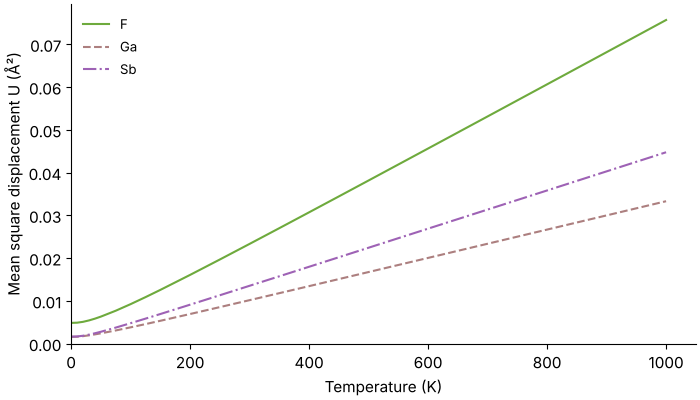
The harmonic mean square displacement along one direction in S1, averaged over directions and over each element's atoms. What remains at 0 K is zero-point motion.

#### The strongest X-ray line, worked through

For 1 1 −2, d = 3.4549 Å, so 2θ = 25.77° and sin θ/λ = 0.1447 per Å. Each element's sum is over its atoms in the calculated cell of 28, and holds their phases and thermal factors.

| Element | f (electrons) | Sum, real part | Imaginary part |
| --- | --- | --- | --- |
| F | 7.65 | −1.491 | 2.222 |
| Ga | 26.97 | 1.968 | 0.007 |
| Sb | 44.39 | 3.358 | 1.650 |

Adding f times each sum gives |F| = 211.1 electrons. The line's strength is |F|² times the number of equivalent reflections, 4, times the Lorentz and polarisation factor (1 + cos²2θ)/(sin²θ·cos θ) = 37.4. Neutrons have the same form without the factor 1 + cos²2θ.

#### Lines

From 2θ = 3.1° to 70°, 203 distinct reflections reach 1% of the strongest for X-rays or for neutrons. These are the 150 strongest. Reflections that overlap are listed apart.

| h k l | d (Å) | 2θ (°) | Equivalents | X-ray F (electrons) | X-ray strength (strongest = 100) | Neutron F (fm) | Neutron strength (strongest = 100) |
| --- | --- | --- | --- | --- | --- | --- | --- |
| 0 0 1 | 10.3535 | 8.53 | 2 | 12.9 | 1.8 | 7.3 | 15.6 |
| 2 0 0 | 8.4278 | 10.49 | 2 | 11.3 | 0.9 | 17.5 | 59.0 |
| 2 0 1 | 6.2743 | 14.10 | 2 | 25.3 | 2.5 | 19.7 | 41.2 |
| 2 0 −2 | 4.5929 | 19.31 | 2 | 60.6 | 7.5 | 10.6 | 6.4 |
| 1 1 0 | 4.5424 | 19.53 | 4 | 54.3 | 11.8 | 10.8 | 13.0 |
| 2 0 2 | 4.2492 | 20.89 | 2 | 27.3 | 1.3 | 15.4 | 11.6 |
| 4 0 0 | 4.2139 | 21.07 | 2 | 43.9 | 3.3 | 20.3 | 20.0 |
| 1 1 −1 | 4.1962 | 21.16 | 4 | 26.9 | 2.5 | 8.4 | 6.8 |
| 1 1 1 | 4.1240 | 21.53 | 4 | 140.4 | 64.4 | 29.3 | 80.0 |
| 4 0 −1 | 4.0273 | 22.05 | 2 | 208.3 | 67.5 | 23.5 | 24.5 |
| 4 0 1 | 3.7896 | 23.46 | 2 | 2.1 | 0.0 | 12.5 | 6.2 |
| 3 1 0 | 3.6133 | 24.62 | 4 | 107.9 | 28.8 | 25.1 | 45.1 |
| 1 1 −2 | 3.4549 | 25.77 | 4 | 211.1 | 100.0 | 32.9 | 71.1 |
| 0 0 3 | 3.4512 | 25.79 | 2 | 164.3 | 30.2 | 4.7 | 0.7 |
| 4 0 −2 | 3.4169 | 26.06 | 2 | 140.0 | 21.5 | 27.6 | 24.5 |
| 1 1 2 | 3.3751 | 26.39 | 4 | 97.7 | 20.4 | 20.6 | 26.6 |
| 3 1 1 | 3.3535 | 26.56 | 4 | 162.2 | 55.4 | 30.0 | 55.8 |
| 2 0 −3 | 3.2959 | 27.03 | 2 | 67.0 | 4.5 | 8.6 | 2.2 |
| 4 0 2 | 3.1371 | 28.43 | 2 | 215.9 | 42.5 | 10.6 | 3.1 |
| 2 0 3 | 3.1006 | 28.77 | 2 | 67.2 | 4.0 | 2.4 | 0.2 |
| 3 1 −2 | 3.0441 | 29.32 | 4 | 93.9 | 15.1 | 30.8 | 48.8 |
| 3 1 2 | 2.8879 | 30.94 | 4 | 55.4 | 4.7 | 18.2 | 15.5 |
| 4 0 −3 | 2.7917 | 32.03 | 2 | 23.3 | 0.4 | 18.4 | 7.4 |
| 1 1 −3 | 2.7797 | 32.18 | 4 | 53.9 | 4.1 | 23.8 | 24.4 |
| 6 0 −1 | 2.7729 | 32.26 | 2 | 79.9 | 4.4 | 14.0 | 4.2 |
| 5 1 0 | 2.7433 | 32.62 | 4 | 152.4 | 31.5 | 14.1 | 8.3 |
| 1 1 3 | 2.7173 | 32.94 | 4 | 4.6 | 0.0 | 17.1 | 12.1 |
| 5 1 −1 | 2.6996 | 33.16 | 4 | 28.2 | 1.0 | 15.1 | 9.3 |
| 6 0 1 | 2.6535 | 33.75 | 2 | 3.7 | 0.0 | 19.9 | 7.8 |
| 5 1 1 | 2.6064 | 34.38 | 4 | 33.7 | 1.4 | 10.8 | 4.4 |
| 0 0 4 | 2.5884 | 34.63 | 2 | 100.7 | 6.0 | 2.9 | 0.2 |
| 3 1 −3 | 2.5687 | 34.90 | 4 | 38.9 | 1.8 | 16.7 | 10.4 |
| 6 0 −2 | 2.5644 | 34.96 | 2 | 30.1 | 0.5 | 18.1 | 6.1 |
| 4 0 3 | 2.5629 | 34.98 | 2 | 48.4 | 1.4 | 23.4 | 10.1 |
| 5 1 −2 | 2.4984 | 35.92 | 4 | 14.1 | 0.2 | 27.3 | 26.2 |
| 0 2 0 | 2.3580 | 38.13 | 2 | 134.0 | 8.6 | 16.3 | 4.2 |
| 5 1 2 | 2.3559 | 38.17 | 4 | 84.9 | 6.9 | 55.7 | 97.9 |
| 0 2 1 | 2.2991 | 39.15 | 4 | 24.3 | 0.5 | 19.3 | 11.2 |
| 4 0 −4 | 2.2965 | 39.20 | 2 | 148.2 | 10.0 | 33.1 | 16.5 |
| 1 1 −4 | 2.2720 | 39.64 | 4 | 56.4 | 2.8 | 30.6 | 27.7 |
| 2 2 0 | 2.2712 | 39.65 | 4 | 55.5 | 2.7 | 23.0 | 15.6 |
| 2 2 −1 | 2.2295 | 40.43 | 4 | 59.0 | 2.9 | 12.9 | 4.7 |
| 1 1 4 | 2.2264 | 40.48 | 4 | 72.7 | 4.5 | 47.4 | 63.6 |
| 5 1 −3 | 2.2257 | 40.50 | 4 | 114.5 | 11.1 | 39.5 | 44.2 |
| 2 2 1 | 2.2076 | 40.84 | 4 | 78.2 | 5.1 | 19.7 | 10.9 |
| 3 1 −4 | 2.1624 | 41.74 | 4 | 87.8 | 6.1 | 33.6 | 30.3 |
| 0 2 2 | 2.1458 | 42.08 | 4 | 35.0 | 0.9 | 30.0 | 23.8 |
| 7 1 0 | 2.1451 | 42.09 | 4 | 96.1 | 7.2 | 11.6 | 3.6 |
| 7 1 −1 | 2.1336 | 42.33 | 4 | 117.4 | 10.5 | 42.5 | 47.3 |
| 8 0 0 | 2.1069 | 42.89 | 2 | 32.8 | 0.4 | 42.4 | 23.0 |
| 8 0 −1 | 2.1007 | 43.02 | 2 | 15.4 | 0.1 | 23.1 | 6.8 |
| 2 2 −2 | 2.0981 | 43.08 | 4 | 84.1 | 5.2 | 16.2 | 6.7 |
| 5 1 3 | 2.0770 | 43.54 | 4 | 75.0 | 4.0 | 25.2 | 15.8 |
| 0 0 5 | 2.0707 | 43.68 | 2 | 31.8 | 0.4 | 36.0 | 16.1 |
| 2 2 2 | 2.0620 | 43.87 | 4 | 90.2 | 5.7 | 22.6 | 12.5 |
| 3 1 4 | 2.0505 | 44.13 | 4 | 216.6 | 32.6 | 64.1 | 100.0 |
| 7 1 −2 | 2.0384 | 44.41 | 4 | 85.2 | 5.0 | 37.8 | 34.4 |
| 4 2 −1 | 2.0355 | 44.47 | 4 | 127.4 | 11.1 | 34.0 | 27.8 |
| 8 0 1 | 2.0304 | 44.59 | 2 | 170.8 | 9.9 | 22.7 | 6.2 |
| 8 0 −2 | 2.0136 | 44.98 | 2 | 134.1 | 6.0 | 37.5 | 16.6 |
| 4 2 1 | 2.0025 | 45.25 | 4 | 75.6 | 3.8 | 47.9 | 53.4 |
| 6 0 −4 | 1.9919 | 45.50 | 2 | 71.2 | 1.6 | 23.1 | 6.2 |
| 2 0 5 | 1.9715 | 46.00 | 2 | 12.3 | 0.0 | 21.5 | 5.2 |
| 5 1 −4 | 1.9530 | 46.46 | 4 | 66.3 | 2.7 | 24.2 | 13.1 |
| 0 2 3 | 1.9469 | 46.61 | 4 | 138.6 | 11.8 | 32.1 | 22.8 |
| 4 2 −2 | 1.9413 | 46.76 | 4 | 82.6 | 4.2 | 31.3 | 21.6 |
| 7 1 2 | 1.9295 | 47.06 | 4 | 96.2 | 5.6 | 56.2 | 68.8 |
| 4 0 −5 | 1.9260 | 47.15 | 2 | 148.8 | 6.6 | 57.8 | 36.3 |
| 2 2 −3 | 1.9181 | 47.36 | 4 | 88.1 | 4.6 | 30.6 | 20.2 |
| 1 1 −5 | 1.9012 | 47.80 | 4 | 142.6 | 11.8 | 40.2 | 34.2 |
| 7 1 −3 | 1.8887 | 48.14 | 4 | 144.0 | 11.9 | 54.2 | 61.7 |
| 4 2 2 | 1.8853 | 48.23 | 4 | 175.1 | 17.5 | 43.6 | 39.8 |
| 8 0 −3 | 1.8722 | 48.59 | 2 | 126.2 | 4.5 | 25.6 | 6.8 |
| 3 1 −5 | 1.8417 | 49.45 | 4 | 122.3 | 8.0 | 31.2 | 19.5 |
| 5 1 4 | 1.8194 | 50.10 | 4 | 66.4 | 2.3 | 22.8 | 10.2 |
| 6 2 0 | 1.8067 | 50.47 | 4 | 88.2 | 4.0 | 27.4 | 14.5 |
| 6 2 −1 | 1.7969 | 50.77 | 4 | 88.4 | 4.0 | 19.9 | 7.6 |
| 7 1 3 | 1.7616 | 51.86 | 4 | 171.3 | 14.2 | 47.6 | 42.0 |
| 0 2 4 | 1.7430 | 52.45 | 4 | 110.9 | 5.8 | 53.5 | 52.1 |
| 9 1 0 | 1.7410 | 52.52 | 4 | 62.4 | 1.8 | 16.4 | 4.9 |
| 9 1 −1 | 1.7401 | 52.55 | 4 | 102.1 | 4.9 | 16.8 | 5.1 |
| 6 2 −2 | 1.7363 | 52.67 | 4 | 76.2 | 2.7 | 37.7 | 25.7 |
| 2 2 −4 | 1.7275 | 52.96 | 4 | 84.7 | 3.3 | 27.7 | 13.8 |
| 7 1 −4 | 1.7184 | 53.26 | 4 | 46.7 | 1.0 | 41.8 | 31.0 |
| 5 1 −5 | 1.7121 | 53.48 | 4 | 58.3 | 1.5 | 27.1 | 13.0 |
| 9 1 1 | 1.6946 | 54.07 | 4 | 53.8 | 1.3 | 17.3 | 5.2 |
| 9 1 −2 | 1.6921 | 54.16 | 4 | 51.8 | 1.2 | 21.3 | 7.8 |
| 2 2 4 | 1.6876 | 54.32 | 4 | 115.5 | 5.8 | 35.3 | 21.5 |
| 10 0 −1 | 1.6871 | 54.33 | 2 | 107.9 | 2.5 | 39.5 | 13.4 |
| 10 0 0 | 1.6856 | 54.39 | 2 | 59.8 | 0.8 | 50.7 | 22.1 |
| 6 2 2 | 1.6768 | 54.70 | 4 | 114.3 | 5.6 | 48.3 | 39.7 |
| 2 0 6 | 1.6623 | 55.21 | 2 | 123.5 | 3.2 | 33.4 | 9.3 |
| 6 2 −3 | 1.6388 | 56.07 | 4 | 111.0 | 5.0 | 28.6 | 13.4 |
| 1 1 −6 | 1.6259 | 56.56 | 4 | 81.8 | 2.7 | 19.0 | 5.8 |
| 9 1 2 | 1.6112 | 57.12 | 4 | 95.0 | 3.5 | 20.4 | 6.6 |
| 7 1 4 | 1.5921 | 57.87 | 4 | 53.3 | 1.1 | 22.9 | 8.2 |
| 4 2 4 | 1.5786 | 58.41 | 4 | 27.7 | 0.3 | 20.3 | 6.3 |
| 8 2 0 | 1.5716 | 58.70 | 4 | 61.2 | 1.4 | 22.6 | 7.8 |
| 8 2 −1 | 1.5690 | 58.81 | 4 | 54.9 | 1.1 | 22.1 | 7.4 |
| 8 0 4 | 1.5686 | 58.82 | 2 | 159.5 | 4.6 | 23.6 | 4.2 |
| 1 3 0 | 1.5653 | 58.96 | 4 | 83.2 | 2.5 | 21.3 | 6.9 |
| 0 2 5 | 1.5558 | 59.35 | 4 | 29.7 | 0.3 | 30.5 | 13.9 |
| 7 1 −5 | 1.5512 | 59.55 | 4 | 118.8 | 5.0 | 33.7 | 17.0 |
| 4 0 6 | 1.5503 | 59.59 | 2 | 110.5 | 2.1 | 46.4 | 16.0 |
| 1 3 −1 | 1.5496 | 59.62 | 4 | 58.8 | 1.2 | 18.4 | 5.0 |
| 2 2 −5 | 1.5485 | 59.66 | 4 | 110.2 | 4.3 | 44.4 | 29.3 |
| 1 3 1 | 1.5459 | 59.77 | 4 | 86.2 | 2.6 | 27.6 | 11.3 |
| 8 2 1 | 1.5390 | 60.07 | 4 | 115.8 | 4.6 | 18.1 | 4.8 |
| 8 2 −2 | 1.5318 | 60.38 | 4 | 96.1 | 3.2 | 37.4 | 20.4 |
| 3 1 6 | 1.5243 | 60.71 | 4 | 44.3 | 0.7 | 26.2 | 9.9 |
| 3 3 0 | 1.5141 | 61.16 | 4 | 80.5 | 2.2 | 23.7 | 8.0 |
| 2 2 5 | 1.5125 | 61.23 | 4 | 49.1 | 0.8 | 19.2 | 5.3 |
| 9 1 3 | 1.5061 | 61.52 | 4 | 49.7 | 0.8 | 17.7 | 4.4 |
| 1 3 −2 | 1.5017 | 61.72 | 4 | 99.0 | 3.2 | 36.5 | 18.8 |
| 3 3 1 | 1.4932 | 62.11 | 4 | 69.3 | 1.5 | 17.3 | 4.2 |
| 8 2 2 | 1.4774 | 62.85 | 4 | 38.6 | 0.5 | 17.2 | 4.1 |
| 8 2 −3 | 1.4667 | 63.36 | 4 | 79.9 | 2.0 | 25.5 | 8.8 |
| 10 0 3 | 1.4651 | 63.44 | 2 | 66.9 | 0.7 | 29.4 | 5.9 |
| 3 3 −2 | 1.4626 | 63.56 | 4 | 97.8 | 2.9 | 21.1 | 6.0 |
| 3 3 2 | 1.4441 | 64.47 | 4 | 71.4 | 1.5 | 17.8 | 4.2 |
| 6 2 4 | 1.4440 | 64.48 | 4 | 56.3 | 0.9 | 17.3 | 4.0 |
| 7 1 5 | 1.4352 | 64.92 | 4 | 10.7 | 0.0 | 23.2 | 7.0 |
| 4 0 −7 | 1.4352 | 64.92 | 2 | 145.3 | 3.1 | 43.2 | 12.3 |
| 1 3 −3 | 1.4300 | 65.19 | 4 | 74.7 | 1.6 | 31.2 | 12.7 |
| 4 2 5 | 1.4297 | 65.20 | 4 | 104.0 | 3.1 | 30.3 | 12.0 |
| 11 1 1 | 1.4271 | 65.33 | 4 | 108.1 | 3.4 | 36.8 | 17.6 |
| 5 3 0 | 1.4251 | 65.44 | 4 | 71.0 | 1.4 | 22.0 | 6.3 |
| 5 3 −1 | 1.4188 | 65.76 | 4 | 111.5 | 3.5 | 51.8 | 34.6 |
| 8 0 5 | 1.4165 | 65.89 | 2 | 5.1 | 0.0 | 27.0 | 4.7 |
| 6 0 6 | 1.4164 | 65.89 | 2 | 74.7 | 0.8 | 48.3 | 15.0 |
| 12 0 −1 | 1.4083 | 66.32 | 2 | 133.9 | 2.5 | 61.2 | 23.8 |
| 5 3 1 | 1.4048 | 66.51 | 4 | 67.7 | 1.3 | 23.0 | 6.7 |
| 12 0 0 | 1.4046 | 66.51 | 2 | 46.8 | 0.3 | 29.3 | 5.4 |
| 3 3 −3 | 1.3987 | 66.83 | 4 | 59.1 | 1.0 | 31.2 | 12.3 |
| 1 1 7 | 1.3967 | 66.94 | 4 | 101.3 | 2.8 | 36.6 | 16.9 |
| 3 1 −7 | 1.3966 | 66.95 | 4 | 79.4 | 1.7 | 21.1 | 5.6 |
| 8 2 3 | 1.3965 | 66.95 | 4 | 45.2 | 0.6 | 31.4 | 12.4 |
| 9 1 4 | 1.3933 | 67.13 | 4 | 38.5 | 0.4 | 21.2 | 5.6 |
| 0 2 6 | 1.3925 | 67.17 | 4 | 97.8 | 2.6 | 37.9 | 17.9 |
| 2 2 −6 | 1.3899 | 67.31 | 4 | 91.8 | 2.3 | 33.2 | 13.7 |
| 5 3 −2 | 1.3871 | 67.47 | 4 | 78.8 | 1.7 | 35.5 | 15.7 |
| 11 1 −3 | 1.3845 | 67.61 | 4 | 131.5 | 4.6 | 52.1 | 33.7 |
| 8 2 −4 | 1.3839 | 67.65 | 4 | 68.2 | 1.2 | 33.0 | 13.5 |
| 10 2 0 | 1.3717 | 68.33 | 4 | 21.0 | 0.1 | 22.3 | 6.1 |
| 5 3 2 | 1.3612 | 68.93 | 4 | 78.4 | 1.6 | 45.1 | 24.6 |
| 4 0 7 | 1.3591 | 69.05 | 2 | 32.1 | 0.1 | 37.0 | 8.2 |
| 2 2 6 | 1.3587 | 69.08 | 4 | 80.1 | 1.6 | 21.1 | 5.4 |
| 6 0 −7 | 1.3584 | 69.09 | 2 | 34.8 | 0.2 | 50.3 | 15.2 |
| 4 2 −6 | 1.3510 | 69.52 | 4 | 60.1 | 0.9 | 18.4 | 4.0 |
| 1 3 −4 | 1.3443 | 69.92 | 4 | 70.6 | 1.2 | 41.2 | 20.1 |

### Limits

As a test, six supercells were drawn from the harmonic phonons' own distribution of displacements, with zero-point motion. This is the rms force that the harmonic constants miss in them, as a share of the whole, at the first of 100, 300 and 600 K where it passes 40%. The test's supercell is smaller than the phonons', and has harmonic constants of its own. A large share need not shift an element's mean frequency much.

| T (K) | All atoms of S1 | F | Ga | Sb |
| --- | --- | --- | --- | --- |
| 600 | 42% | 43% | 37% | 40% |

Texture, absorption, anomalous scattering and diffuse scattering are left out. With the force constants interpolated between the supercell's own wave vectors, S1 has imaginary modes down to 0.35i THz, which are left out of any sum that meets them. At q = (−1/8, −1/8, 0) in the conventional cell's reciprocal axes, interpolation gives 0.32i THz, and a supercell that holds that wave vector gives 0.32 THz. So that mode is an artefact of the interpolation. False softness tends to overstate the atoms' thermal motion, and makes other values that hang on the lowest modes less sure. In S1 42% of the rms force at 600 K isn't harmonic, so its values at that temperature and above are rough. No separate long-range electric term is added to the phonons, so the splitting of longitudinal from transverse optical modes is missing at Γ and rough near it.

## Local structure and the atoms' vibrations of polymorph S1

The phonons here are calculated in the learned interatomic potential that was used for the structure search.

Total scattering and X-ray absorption fine structure see distances between atoms, blurred by vibration. Neighbours tend to move together, so the blur is less than their separate motions would give. For two atoms joined by the unit vector d, the mean square relative displacement is σ² = d·U₁·d + d·U₂·d − 2⟨(d·u₁)(d·u₂)⟩, where U is an atom's own mean square displacement and the last term is summed over all the phonons with their phases.

### Polymorph S1

The phonons are the learned potential's, from a supercell of 2604 atoms and a mesh of 14×8×6 wave vectors. Distances are those of its static structure, with no thermal expansion.

#### Near contacts

Each row is a set of contacts that symmetry makes equal, in the first shell of its two elements. Two elements are listed if their shortest distance is within 1.25 times the larger of their nearest-neighbour distances. A shell ends at the widest gap in their distances that begins within 1.35 times the shortest. σ² is in Å². The last column is the share of the two atoms' separate motion at 300 K that their moving together removes.

| Pair | Length (Å) | In the primitive cell | σ² at 20 K | σ² at 100 K | σ² at 200 K | σ² at 300 K | σ² at 450 K | σ² at 600 K | Correlation |
| --- | --- | --- | --- | --- | --- | --- | --- | --- | --- |
| Ga–F | 1.822 | 2 | 0.0022 | 0.0022 | 0.0024 | 0.0027 | 0.0035 | 0.0043 | 86% |
| Ga–F | 1.884 | 2 | 0.0026 | 0.0026 | 0.0030 | 0.0036 | 0.0047 | 0.0060 | 86% |
| Ga–F | 1.900 | 2 | 0.0026 | 0.0027 | 0.0031 | 0.0037 | 0.0049 | 0.0062 | 80% |
| Ga–F | 1.901 | 2 | 0.0026 | 0.0027 | 0.0031 | 0.0037 | 0.0049 | 0.0062 | 80% |
| Ga–F | 1.909 | 2 | 0.0028 | 0.0029 | 0.0035 | 0.0043 | 0.0058 | 0.0074 | 77% |
| Ga–F | 1.913 | 2 | 0.0027 | 0.0028 | 0.0034 | 0.0041 | 0.0055 | 0.0071 | 84% |
| Sb–F | 1.900 | 2 | 0.0017 | 0.0017 | 0.0018 | 0.0020 | 0.0025 | 0.0030 | 95% |
| Sb–F | 1.913 | 2 | 0.0018 | 0.0018 | 0.0019 | 0.0021 | 0.0026 | 0.0031 | 92% |
| Sb–F | 1.929 | 2 | 0.0019 | 0.0019 | 0.0020 | 0.0023 | 0.0028 | 0.0034 | 93% |
| Sb–F | 1.934 | 2 | 0.0019 | 0.0019 | 0.0021 | 0.0023 | 0.0029 | 0.0036 | 92% |
| Sb–F | 1.947 | 2 | 0.0020 | 0.0021 | 0.0022 | 0.0026 | 0.0033 | 0.0041 | 89% |
| Sb–F | 2.041 | 2 | 0.0024 | 0.0026 | 0.0031 | 0.0039 | 0.0052 | 0.0067 | 83% |
| Sb–F | 2.121 | 2 | 0.0033 | 0.0039 | 0.0054 | 0.0072 | 0.0102 | 0.0133 | 64% |
| Sb–F | 2.128 | 2 | 0.0031 | 0.0036 | 0.0048 | 0.0064 | 0.0090 | 0.0117 | 67% |
| Sb–F | 2.137 | 2 | 0.0030 | 0.0033 | 0.0041 | 0.0053 | 0.0074 | 0.0095 | 80% |

Where a shell is narrow, a measurement sees its thermal σ² and the static variance of its lengths added together. By kind, and split at any gap of over 0.2 Å, these are:

| Pair | Contacts in the primitive cell | Mean length (Å) | Static variance (Å²) | Thermal σ² at 20 K (Å²) | At 300 K | Range of lengths (Å) | Range of σ² at 300 K |
| --- | --- | --- | --- | --- | --- | --- | --- |
| Ga–F | 12 | 1.888 | 0.0010 | 0.0026 | 0.0037 | 1.822 to 1.913 | 0.0027 to 0.0043 |
| Sb–F | 18 | 2.006 | 0.0090 | 0.0023 | 0.0038 | 1.900 to 2.137 | 0.0020 to 0.0072 |

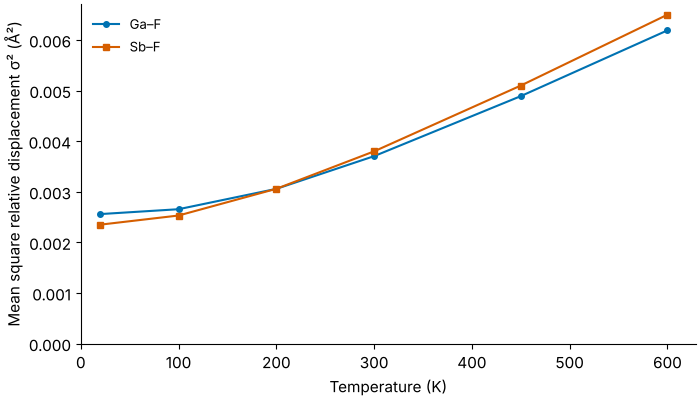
The mean σ² of each kind of near contact in S1. A stiff bond has a small value that rises slowly.

#### Pair distribution

Every pair within 13.5 Å adds a Gaussian of variance σ² at its distance. With ρᵢⱼ(r) the pairs of two elements per Å and per atom, each counted from both of its atoms, ρ the atoms per Å³ and w an element's weight, G(r) = Σ wᵢ·wⱼ·ρᵢⱼ(r)/(⟨w⟩²·r) − 4πr·ρ. Here ρ = 1/14.640. For X-rays w is taken as the atomic number, and for neutrons it is the natural element's scattering length in pymatgen's table. At 300 K, in 1/Å²:

| r (Å) | X-rays | neutrons |
| --- | --- | --- |
| 1.20 | −1.03 | −1.03 |
| 1.30 | −1.12 | −1.12 |
| 1.40 | −1.20 | −1.20 |
| 1.50 | −1.29 | −1.29 |
| 1.60 | −1.37 | −1.37 |
| 1.70 | −1.41 | −1.39 |
| 1.80 | −0.29 | 0.13 |
| 1.90 | 4.42 | 4.17 |
| 2.00 | 1.05 | 0.60 |
| 2.10 | −0.03 | −0.59 |
| 2.20 | −0.85 | −1.17 |
| 2.30 | −1.53 | −1.56 |
| 2.40 | −1.35 | −0.91 |
| 2.50 | −0.91 | 0.85 |
| 2.60 | −0.51 | 2.73 |
| 2.70 | −0.51 | 2.83 |
| 2.80 | −0.88 | 1.21 |
| 2.90 | −1.19 | −0.23 |
| 3.00 | −1.30 | −0.83 |
| 3.10 | −1.38 | −1.07 |
| 3.20 | −1.53 | −1.22 |
| 3.30 | −1.69 | −1.29 |
| 3.40 | −1.70 | −1.20 |
| 3.50 | −1.15 | −0.87 |
| 3.60 | −0.53 | −0.56 |
| 3.70 | −0.39 | −0.33 |
| 3.80 | 0.62 | 0.03 |
| 3.90 | 1.67 | 0.10 |
| 4.00 | 1.04 | −0.01 |
| 4.10 | 0.36 | 0.01 |
| 4.20 | 1.23 | 0.25 |
| 4.30 | 1.88 | 0.51 |
| 4.40 | 2.57 | 0.87 |
| 4.50 | 3.17 | 1.11 |
| 4.60 | 3.43 | 1.24 |
| 4.70 | 3.29 | 1.29 |
| 4.80 | 2.23 | 1.01 |
| 4.90 | 0.75 | 0.55 |
| 5.00 | −0.44 | 0.12 |
| 5.10 | −1.35 | −0.29 |
| 5.20 | −1.92 | −0.65 |
| 5.30 | −2.03 | −0.90 |
| 5.40 | −1.78 | −1.01 |
| 5.50 | −1.30 | −0.85 |
| 5.60 | −0.70 | −0.41 |
| 5.70 | −0.38 | −0.03 |
| 5.80 | −0.53 | 0.05 |
| 5.90 | −0.85 | −0.06 |
| 6.00 | −0.93 | −0.09 |
| 6.10 | −0.61 | 0.04 |
| 6.20 | −0.14 | 0.22 |
| 6.30 | −0.07 | 0.18 |
| 6.40 | −0.35 | −0.12 |
| 6.50 | −0.38 | −0.40 |
| 6.60 | −0.14 | −0.49 |
| 6.70 | −0.06 | −0.39 |
| 6.80 | −0.08 | −0.16 |
| 6.90 | 0.02 | 0.07 |
| 7.00 | 0.05 | 0.20 |
| 7.10 | −0.08 | 0.27 |
| 7.20 | −0.05 | 0.38 |
| 7.30 | 0.31 | 0.45 |
| 7.40 | 0.51 | 0.31 |
| 7.50 | 0.24 | 0.06 |
| 7.60 | 0.14 | −0.12 |
| 7.70 | 0.35 | −0.22 |
| 7.80 | 0.33 | −0.36 |
| 7.90 | −0.02 | −0.53 |
| 8.00 | −0.33 | −0.59 |

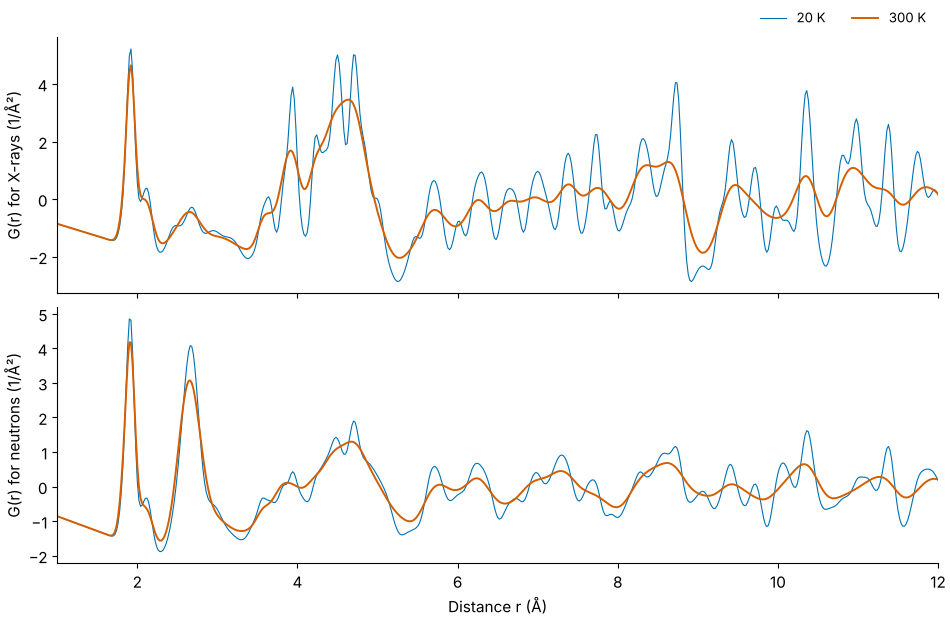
The reduced pair distribution function of S1 at 20 and 300 K, weighted for X-rays and for neutrons. The peaks' widths come from harmonic vibration alone, with no instrument's blur.

#### Kinetic energies and isotopes

An atom's kinetic energy K is half of its share of every mode's energy, and its mean force constant is its mass times its mean square angular frequency. K exceeds the classical 3kT/2 by an amount that, when hot, goes as the force constant over the mass, so among one element's sites the stiffest draws the heavy isotopes most. Modes too soft to count elsewhere are given their classical energy here. For a nominal isotope one unit heavier than the element's mean mass m, whether or not it has one, ln β = (K/kT − 3/2)/(m + 1), to first order in the mass. For the first site below at 300 K that is (47.799/25.852 − 1.5)/(19.00 + 1) = 17.45×10⁻³. Between two phases at equilibrium the difference of their 1000 ln β is the vibrational part of the fractionation, per thousand. In the heaviest elements the nucleus's size matters more.

| Element | Atoms | Nearest neighbour (Å) | K at 20 K (meV) | K at 300 K | K at 600 K | Force constant (N/m) | 1000 ln β at 300 K | At 600 K |
| --- | --- | --- | --- | --- | --- | --- | --- | --- |
| F | 2 | 1.900 | 28.441 | 47.799 | 82.423 | 151 | 17.45 | 4.71 |
| F | 2 | 1.913 | 27.197 | 47.168 | 82.062 | 139 | 16.23 | 4.36 |
| F | 2 | 1.884 | 28.633 | 46.915 | 81.836 | 131 | 15.74 | 4.14 |
| F | 2 | 1.929 | 27.211 | 46.842 | 81.853 | 133 | 15.60 | 4.16 |
| F | 2 | 1.822 | 27.056 | 46.583 | 81.704 | 128 | 15.10 | 4.01 |
| F | 2 | 1.947 | 28.230 | 47.013 | 81.922 | 134 | 15.93 | 4.22 |
| F | 2 | 1.909 | 26.739 | 46.069 | 81.394 | 118 | 14.10 | 3.71 |
| F | 2 | 1.913 | 28.803 | 47.144 | 81.982 | 136 | 16.18 | 4.28 |
| F | 2 | 1.934 | 26.265 | 46.700 | 81.789 | 131 | 15.32 | 4.09 |
| F | 1 | 2.121 | 23.976 | 44.787 | 80.694 | 96 | 11.62 | 3.03 |
| F | 2 | 1.900 | 30.784 | 48.010 | 82.452 | 151 | 17.86 | 4.73 |
| Ga | 2 | 1.822 | 24.147 | 44.977 | 80.804 | 365 | 3.39 | 0.89 |
| Sb | 2 | 1.929 | 14.933 | 41.939 | 79.222 | 328 | 1.00 | 0.26 |
| Sb | 1 | 1.913 | 14.829 | 42.182 | 79.366 | 358 | 1.07 | 0.29 |
| Sb | 2 | 1.900 | 14.699 | 42.111 | 79.330 | 351 | 1.05 | 0.28 |

### Limits

As a test, six supercells were drawn from the harmonic phonons' own distribution of displacements, with zero-point motion. This is the rms force that the harmonic constants miss in them, as a share of the whole, at the first of 100, 300 and 600 K where it passes 40%. The test's supercell is smaller than the phonons', and has harmonic constants of its own. A large share need not shift an element's mean frequency much.

| T (K) | All atoms of S1 | F | Ga | Sb |
| --- | --- | --- | --- | --- |
| 600 | 42% | 43% | 37% | 40% |

The motion is harmonic, so the peaks are symmetric. These values have no error bar of their own. With the force constants interpolated between the supercell's own wave vectors, S1 has imaginary modes down to 0.35i THz, which are left out of any sum that meets them. At q = (−1/8, −1/8, 0) in the conventional cell's reciprocal axes, interpolation gives 0.32i THz, and a supercell that holds that wave vector gives 0.32 THz. So that mode is an artefact of the interpolation. False softness tends to overstate the atoms' thermal motion, and makes other values that hang on the lowest modes less sure. In S1 42% of the rms force at 600 K isn't harmonic, so its values at that temperature and above are rough. No separate long-range electric term is added to the phonons, so the splitting of longitudinal from transverse optical modes is missing at Γ and rough near it.

## Optical properties of Ga2Sb5F21 in polymorph S1

It is one ordered structure, in space group C2.

#### Set-up

The cell has 28 atoms, and these vectors in Å, which fix the axes x, y and z and all fractional coordinates: a₁ = (4.6826, -0.0036, 0.0006); a₂ = (-2.3401, 8.3745, -0.0549); a₃ = (0.0000, -0.8803, 10.2986). The ground state is that of r²SCAN+rVV10 in VASP, at 600 eV on a 5×3×3 mesh, with 248 valence electrons.

```
       N       E                     dE             d eps       ncg     rms          rms(c)
DAV:   1    -0.280421997014E+03   -0.28042E+03   -0.65790E+00 13080   0.464E+01    0.421E+00
DAV:   2    -0.280140266651E+03    0.28173E+00   -0.15983E+00 13476   0.262E+01    0.132E+00
DAV:   3    -0.280150829772E+03   -0.10563E-01   -0.42706E-01 13566   0.831E+00    0.117E+00
DAV:   4    -0.280155160550E+03   -0.43308E-02   -0.66689E-02 13629   0.254E+00    0.124E+00
DAV:   5    -0.280156894748E+03   -0.17342E-02   -0.17269E-02 13800   0.863E-01    0.156E+00
DAV:   6    -0.280157011285E+03   -0.11654E-03   -0.11946E-02 13170   0.146E+00    0.139E+00
DAV:   7    -0.280157685238E+03   -0.67395E-03   -0.70465E-03 13800   0.855E-01    0.122E+00
DAV:   8    -0.280157419200E+03    0.26604E-03   -0.31592E-03 13422   0.684E-01    0.119E+00
DAV:   9    -0.280157543698E+03   -0.12450E-03   -0.15811E-03 12477   0.226E-01    0.125E+00
DAV:  10    -0.280157519545E+03    0.24154E-04   -0.78022E-04 10542   0.221E-01    0.130E+00
DAV:  11    -0.280157628316E+03   -0.10877E-03   -0.73672E-04 10704   0.224E-01    0.110E+00
DAV:  12    -0.280157583337E+03    0.44979E-04   -0.47837E-04 11640   0.142E-01    0.969E-01
DAV:  13    -0.280157493290E+03    0.90047E-04   -0.29087E-04 10506   0.919E-02    0.916E-01
DAV:  14    -0.280157349977E+03    0.14331E-03   -0.25240E-04 10695   0.117E-01    0.821E-01
DAV:  15    -0.280157214458E+03    0.13552E-03   -0.17086E-04  9138   0.733E-02    0.691E-01
DAV:  16    -0.280156835974E+03    0.37848E-03   -0.24957E-04 10074   0.187E-01    0.436E-01
DAV:  17    -0.280156633910E+03    0.20206E-03   -0.26976E-04 11820   0.155E-01    0.349E-01
DAV:  18    -0.280156573889E+03    0.60020E-04   -0.10547E-04  9003   0.725E-02    0.337E-01
DAV:  19    -0.280156245798E+03    0.32809E-03   -0.12575E-04  7797   0.125E-01    0.167E-01
DAV:  20    -0.280156045855E+03    0.19994E-03   -0.16233E-04 10569   0.115E-01    0.798E-02
DAV:  21    -0.280155948283E+03    0.97572E-04   -0.95211E-05  9057   0.629E-02    0.505E-02
DAV:  22    -0.280155951028E+03   -0.27451E-05   -0.33157E-05  6645   0.561E-02
   1 F= -.28015595E+03 E0= -.28015595E+03  d E =-.169996E-30
```

Its density was then held while many empty bands were found on other meshes. ε₂ is the sum of the squared dipoles of all the vertical transitions at each energy, integrated by tetrahedra, and ε₁ follows from it by the Kramers–Kronig relation. This treats electrons and holes as independent, so it has no excitons, no local fields and no transitions that need a phonon. These are the optical run's main settings.

```
ENCUT = 600
NBANDS = 249
ISMEAR = -5
SIGMA = 0.03
METAGGA = R2SCAN
LUSE_VDW = True
BPARAM = 11.95
CPARAM = 0.0093
ICHARG = 11
LOPTICS = True
OMEGAMAX = 120
NEDOS = 12001
CSHIFT = 1e-06
```

#### Convergence

On the 4×2×2 mesh VASP's real part begins with the static tensor:

```
  frequency dependent      REAL DIELECTRIC FUNCTION (independent particle, no local field effects) density-density
     E(ev)        X           Y           Z          XY          YZ          ZX
    0.000000    2.564128    2.746834    2.797588    0.000061    0.021036    0.000097
```

On the 6×3×3 mesh VASP's real part begins with the static tensor:

```
  frequency dependent      REAL DIELECTRIC FUNCTION (independent particle, no local field effects) density-density
     E(ev)        X           Y           Z          XY          YZ          ZX
    0.000000    2.586616    2.767183    2.818546    0.000094    0.020389    0.000468
```

| Mesh | Distinct points | Bands | Complete to (eV) | Least direct gap (eV) | ε₁(0) along x | Along y | Along z | Mean |
| --- | --- | --- | --- | --- | --- | --- | --- | --- |
| 4×2×2 | 12 | 252 | 28.3 | 5.230 | 2.564 | 2.747 | 2.798 | 2.703 |
| 6×3×3 | 28 | 270 | 30.32 | 5.329 | 2.587 | 2.767 | 2.818 | 2.724 |

A run is complete up to its top band's lowest level, measured from the valence top. VASP rounds the number of bands up to suit its processors, so two meshes can have unlike numbers. The finer mesh is the one used from here on. As a check, the static limit was also summed directly from the dipoles at the mesh's points, as ε = 1 + (8π e²/V) Σ w r²/ΔE, where r² is the squared dipole as a mean over x, y and z, with e² = 14.400 eV Å, V = 403.54 Å³ and w each point's weight with its spins. That gives 2.724, against 2.724 from VASP. Up to 26 eV, where both runs are complete, this sum is 2.626 on the coarser mesh and 2.626 on the finer. The table shows how this sum and the oscillator strengths build up with the transitions' energy.

| Up to (eV) | ε₁(0) so far | Electrons' worth of strength |
| --- | --- | --- |
| 6 | 1.136 | 1.31 |
| 7 | 1.425 | 4.85 |
| 8 | 1.659 | 8.69 |
| 9 | 1.853 | 12.80 |
| 10 | 1.992 | 16.43 |
| 11 | 2.085 | 19.43 |
| 12 | 2.148 | 21.85 |
| 13 | 2.191 | 23.80 |
| 14 | 2.232 | 26.00 |
| 16 | 2.324 | 32.10 |
| 18 | 2.415 | 39.74 |
| 20 | 2.491 | 47.80 |
| 22 | 2.550 | 55.34 |
| 24 | 2.592 | 61.91 |
| 26 | 2.626 | 67.95 |
| 28 | 2.651 | 73.27 |
| 30 | 2.669 | 77.81 |
| all | 2.724 | 106.78 |

A complete set of bands would give about the cell's 248 electrons, so 141 are missing, all in transitions above 30.32 eV. One electron's strength at the energy ΔE adds (4π e² ħ²/mV)/ΔE² = 3.42 eV²/ΔE² to the static permittivity. So the permittivity here is too low, by at most 141 × 3.42/30.32² = 0.52, and by less as far as those transitions lie higher.

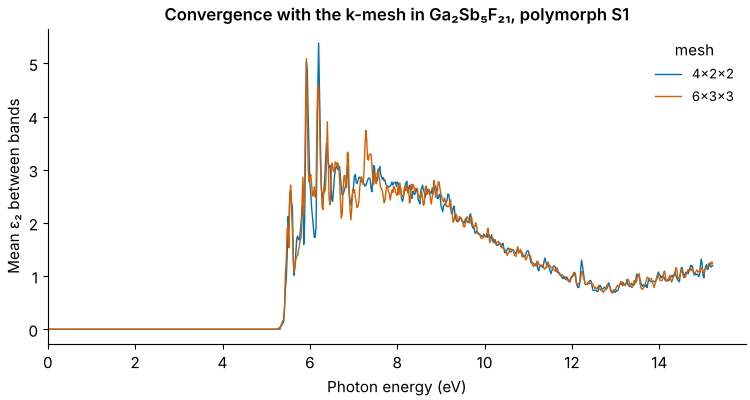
The mean ε₂ of transitions between bands on each k-mesh, as calculated, with no shift and no further smoothing.

#### The gap

The band edges were sought on the finer mesh and in a further run at the held density, at Γ and at the band edges' own points. These are VASP's levels in eV round the gap, where the edges and the least direct gap lie.

```
 k-point     2 :      -0.5000    0.5000    0.0000
  band No.  band energies     occupation
    123       0.2973      2.00000
    124       0.4133      2.00000
    125       5.8256      0.00000
    126       5.8996      0.00000
 k-point     3 :       0.0000    0.5000   -0.5000
  band No.  band energies     occupation
    123      -0.1022      2.00000
    124       0.0785      2.00000
    125       5.3087      0.00000
    126       5.8592      0.00000
```

So r²SCAN+rVV10 has the valence top at (-0.5, 0.5, 0) and the conduction bottom at (0, 0.5, -0.5), and its gap is 5.3087 − 0.4133 = 4.895 eV. The least direct gap is 5.230 eV, at (0, 0.5, -0.5).

A semilocal functional tends to make gaps too narrow, so the levels were calculated again in the hybrid HSE06. A gap needs fewer k-points than a spectrum does. It was run at 500 eV on a 3×2×2 mesh, with the band edges' own points added at no weight where the mesh lacks them. r²SCAN was run first with the same settings and no rVV10, to give the starting orbitals and a gap to compare with.

```
 k-point     9 :      -0.5000    0.5000    0.0000
  band No.  band energies     occupation
    123       0.3054      2.00000
    124       0.4201      1.99996
    125       5.8653      0.00000
    126       5.9402      0.00000
 k-point     7 :       0.0000    0.5000    0.5000
  band No.  band energies     occupation
    123      -0.0929      2.00000
    124       0.0863      2.00000
    125       5.3532      0.00000
    126       5.8956      0.00000
```

Its gap is 5.3532 − 0.4201 = 4.933 eV, and its least direct gap among these few points 5.267 eV. The hybrid then took these settings and cycles.

```
ENCUT = 500
NBANDS = 138
GGA = PE
LHFCALC = True
HFSCREEN = 0.20787
PRECFOCK = Fast
```

```
       N       E                     dE             d eps       ncg     rms          rms(c)
DAV:   1    -0.168720350312E+03   -0.16872E+03   -0.35748E+00  4614   0.152E+01    0.983E-01
DAV:   2    -0.168793106166E+03   -0.72756E-01   -0.59565E-01  4902   0.765E+00    0.134E+00
DAV:   3    -0.168798654913E+03   -0.55487E-02   -0.43419E-02  4008   0.139E+00    0.132E+00
DAV:   4    -0.168799013725E+03   -0.35881E-03   -0.51146E-03  2370   0.609E-01    0.110E+00
DAV:   5    -0.168799113628E+03   -0.99903E-04   -0.15279E-03  2034   0.659E-01    0.876E-01
DAV:   6    -0.168799262886E+03   -0.14926E-03   -0.13032E-03  1926   0.437E-01    0.663E-01
DAV:   7    -0.168799375234E+03   -0.11235E-03   -0.61367E-04  1728   0.574E-01
   1 F= -.16879938E+03 E0= -.16879938E+03  d E =-.613284E-14
```

These are its levels at every point that was run.

```
 k-point     1 :       0.0000    0.0000    0.0000
  band No.  band energies     occupation
    123      -0.6421      2.00000
    124      -0.6000      2.00000
    125       5.9328      0.00000
    126       6.0415      0.00000
 k-point     2 :       0.3333    0.0000    0.0000
  band No.  band energies     occupation
    123      -0.4228      2.00000
    124      -0.2719      2.00000
    125       6.1340      0.00000
    126       6.3226      0.00000
 k-point     3 :       0.0000    0.5000    0.0000
  band No.  band energies     occupation
    123      -0.6829      2.00000
    124      -0.5554      2.00000
    125       5.9207      0.00000
    126       6.1419      0.00000
 k-point     4 :       0.3333    0.5000    0.0000
  band No.  band energies     occupation
    123      -0.3969      2.00000
    124      -0.3049      2.00000
    125       6.1359      0.00000
    126       6.3557      0.00000
 k-point     5 :       0.0000    0.0000    0.5000
  band No.  band energies     occupation
    123      -0.6075      2.00000
    124      -0.6056      2.00000
    125       5.8188      0.00000
    126       6.0070      0.00000
 k-point     6 :       0.3333    0.0000    0.5000
  band No.  band energies     occupation
    123      -0.4199      2.00000
    124      -0.2818      2.00000
    125       6.1505      0.00000
    126       6.2671      0.00000
 k-point     7 :       0.0000    0.5000    0.5000
  band No.  band energies     occupation
    123      -0.7147      2.00000
    124      -0.4939      2.00000
    125       5.6869      0.00000
    126       6.2121      0.00000
 k-point     8 :       0.3333    0.5000    0.5000
  band No.  band energies     occupation
    123      -0.3971      2.00000
    124      -0.3079      2.00000
    125       6.1788      0.00000
    126       6.2376      0.00000
 k-point     9 :      -0.5000    0.5000    0.0000
  band No.  band energies     occupation
    123      -0.2845      2.00000
    124      -0.1616      1.96709
    125       6.1818      0.00000
    126       6.2666      0.00000
```

The valence top lies at (-0.5, 0.5, 0) and the conduction bottom at (0, 0.5, 0.5), so the gap is 5.6869 − (-0.1616) = 5.848 eV. Among these points the least direct gap is 6.181 eV, at (0, 0.5, 0.5). At the same settings the hybrid thus changes the gap by +0.915 eV. Those settings, with no rVV10, a lower cutoff and fewer points, take the gap from r²SCAN+rVV10's 4.895 to 4.933 eV, which no error bar here covers. Against the gap of the spectrum's own bands, HSE06's lies 5.8485 − 4.8954 = 0.9531 eV higher. Moving all their empty levels up by that puts their least direct gap at 5.230 + 0.953 = 6.18 eV.

For an error bar both were run again on a 2×1×1 mesh. First r²SCAN, then HSE06:

```
 k-point     2 :       0.5000    0.0000    0.0000
  band No.  band energies     occupation
    123       0.3059      2.00000
    124       0.4210      2.00000
    125       5.8665      0.00000
    126       5.9413      0.00000
 k-point     4 :       0.0000    0.5000   -0.5000
  band No.  band energies     occupation
    123      -0.0918      2.00000
    124       0.0874      2.00000
    125       5.3533      0.00000
    126       5.8956      0.00000
```

```
 k-point     3 :      -0.5000    0.5000    0.0000
  band No.  band energies     occupation
    123      -0.2852      2.00000
    124      -0.1625      2.00000
    125       6.1834      0.00000
    126       6.2691      0.00000
 k-point     4 :       0.0000    0.5000   -0.5000
  band No.  band energies     occupation
    123      -0.7002      2.00000
    124      -0.4789      2.00000
    125       5.6797      0.00000
    126       6.2090      0.00000
```

Here the gaps are 5.3533 − 0.4210 = 4.932 eV and 5.6797 − (-0.1625) = 5.842 eV, so the hybrid's change is +0.910 eV. HSE06's gaps on the two meshes differ by |5.8485 − 5.8422| = 0.0063 eV.

Heavy atoms' orbitals make up part of the band edges, so r²SCAN was also run with spinors and spin–orbit coupling, self-consistently on a 3×2×1 mesh with the band edges' own points added. These are the edges without the coupling, and then with it, where each level holds one electron.

```
 k-point     5 :      -0.5000    0.5000    0.0000
  band No.  band energies     occupation
    123       0.3047      2.00000
    124       0.4194      1.97791
    125       5.8650      0.00000
    126       5.9399      0.00000
 k-point     6 :       0.0000    0.5000   -0.5000
  band No.  band energies     occupation
    123      -0.0935      2.00000
    124       0.0859      2.00000
    125       5.3529      0.00000
    126       5.8954      0.00000
```

```
 k-point     7 :      -0.5000    0.5000    0.0000
  band No.  band energies     occupation
    245       0.3006      1.00000
    246       0.3006      1.00000
    247       0.4151      0.99999
    248       0.4151      0.99999
    249       5.7706      0.00000
    250       5.7706      0.00000
    251       5.8785      0.00000
    252       5.8785      0.00000
 k-point     8 :       0.0000    0.5000   -0.5000
  band No.  band energies     occupation
    245      -0.0975      1.00000
    246      -0.0975      1.00000
    247       0.0815      1.00000
    248       0.0815      1.00000
    249       5.3158      0.00000
    250       5.3158      0.00000
    251       5.7685      0.00000
    252       5.7685      0.00000
```

The gap goes from 5.3529 − 0.4194 = 4.934 eV to 5.3158 − 0.4151 = 4.901 eV, a change of -0.033 eV. Added to HSE06's gap, that gives 5.82 eV. The spectrum below leaves the coupling out.

#### Which transitions are allowed

A transition's oscillator strength along an axis is f = ΔE |r|² / (ħ²/2m), with r the dipole between its two states, read from VASP's file WAVEDER. It is added up over degenerate levels, for one spin. ħ²/2m is 3.810 eV Å². Here and below, physical constants are CODATA's. V1 is the highest filled band and C1 the lowest empty one. Here a transition counts as allowed if f reaches 0.05 along some axis, as forbidden if it stays under 0.001, and as weak in between. These are the lowest at the points of the further run, among those from at most the 11 highest filled bands to at most the 7 lowest empty ones, with r²SCAN+rVV10's own energies.

At (0, 0.333, 0.333):

| ΔE (eV) | From | To | r² along x, y, z (Å²) | f along x | f along y | f along z | Kind |
| --- | --- | --- | --- | --- | --- | --- | --- |
| 5.329 | V1 (F p 58%, Sb s 26% and Sb p 14%) | C1 (Sb p 36%, Ga s 35%, F p 16% and F s 11%) | 0.0000, 0.1027, 0.0391 | 0.0000 | 0.1436 | 0.0547 | allowed |
| 5.465 | V2 (F p 59%, Sb s 25% and Sb p 14%) | C1 (Sb p 36%, Ga s 35%, F p 16% and F s 11%) | 0.0250, 0.0581, 0.0114 | 0.0359 | 0.0833 | 0.0163 | allowed |
| 5.568 | V3 (F p 62%, Sb s 23% and Sb p 13%) | C1 (Sb p 36%, Ga s 35%, F p 16% and F s 11%) | 0.0052, 0.0306, 0.0007 | 0.0076 | 0.0447 | 0.0010 | weak |
| 5.657 | V1 (F p 58%, Sb s 26% and Sb p 14%) | C2 (Sb p 60% and F p 20%) | 0.0001, 0.0000, 0.0872 | 0.0001 | 0.0000 | 0.1295 | allowed |
| 5.794 | V2 (F p 59%, Sb s 25% and Sb p 14%) | C2 (Sb p 60% and F p 20%) | 0.0044, 0.0039, 0.3896 | 0.0067 | 0.0060 | 0.5926 | allowed |
| 5.884 | V4 (F p 66% and Sb s 21%) | C1 (Sb p 36%, Ga s 35%, F p 16% and F s 11%) | 0.0016, 0.2226, 0.1974 | 0.0025 | 0.3438 | 0.3049 | allowed |
| 5.897 | V3 (F p 62%, Sb s 23% and Sb p 13%) | C2 (Sb p 60% and F p 20%) | 0.0021, 0.1143, 0.0971 | 0.0033 | 0.1768 | 0.1504 | allowed |
| 6.032 | V5 (F p 72% and Sb s 18%) | C1 (Sb p 36%, Ga s 35%, F p 16% and F s 11%) | 0.0100, 0.0652, 0.0497 | 0.0158 | 0.1032 | 0.0787 | allowed |
| 6.056 | V1 (F p 58%, Sb s 26% and Sb p 14%) | C3 (Sb p 66% and F p 19%) | 0.0000, 0.1728, 0.0195 | 0.0000 | 0.2747 | 0.0309 | allowed |
| 6.162 | V1 (F p 58%, Sb s 26% and Sb p 14%) | C4 (Sb p 63% and F p 22%) | 0.0383, 0.0009, 0.2145 | 0.0619 | 0.0015 | 0.3470 | allowed |
| 6.193 | V2 (F p 59%, Sb s 25% and Sb p 14%) | C3 (Sb p 66% and F p 19%) | 0.0054, 0.1261, 0.0001 | 0.0088 | 0.2049 | 0.0002 | allowed |
| 6.213 | V4 (F p 66% and Sb s 21%) | C2 (Sb p 60% and F p 20%) | 0.0088, 0.0631, 0.0049 | 0.0144 | 0.1028 | 0.0080 | allowed |

At (-0.5, 0.5, 0):

| ΔE (eV) | From | To | r² along x, y, z (Å²) | f along x | f along y | f along z | Kind |
| --- | --- | --- | --- | --- | --- | --- | --- |
| 5.412 | V1 (F p 60%, Sb s 26% and Sb p 12%) | C1 (Sb p 59% and F p 19%) | 0.0001, 0.0185, 0.0052 | 0.0002 | 0.0262 | 0.0073 | weak |
| 5.486 | V1 (F p 60%, Sb s 26% and Sb p 12%) | C2 (Sb p 59% and F p 21%) | 0.0684, 0.1247, 0.0357 | 0.0984 | 0.1795 | 0.0514 | allowed |
| 5.528 | V2 (F p 59%, Sb s 26% and Sb p 13%) | C1 (Sb p 59% and F p 19%) | 0.1143, 0.0764, 0.1223 | 0.1659 | 0.1108 | 0.1775 | allowed |
| 5.602 | V2 (F p 59%, Sb s 26% and Sb p 13%) | C2 (Sb p 59% and F p 21%) | 0.0287, 0.0013, 0.0900 | 0.0421 | 0.0019 | 0.1323 | allowed |
| 5.820 | V1 (F p 60%, Sb s 26% and Sb p 12%) | C3 (Sb p 56% and F p 21%) | 0.0048, 0.0001, 0.0172 | 0.0073 | 0.0001 | 0.0263 | weak |
| 5.854 | V3 (F p 55%, Sb s 28% and Sb p 14%) | C1 (Sb p 59% and F p 19%) | 0.1299, 0.0206, 0.1423 | 0.1996 | 0.0317 | 0.2186 | allowed |
| 5.900 | V4 (F p 58%, Sb s 27% and Sb p 13%) | C1 (Sb p 59% and F p 19%) | 0.0247, 0.0022, 0.0622 | 0.0382 | 0.0035 | 0.0963 | allowed |
| 5.928 | V3 (F p 55%, Sb s 28% and Sb p 14%) | C2 (Sb p 59% and F p 21%) | 0.1186, 0.0149, 0.0714 | 0.1846 | 0.0232 | 0.1111 | allowed |
| 5.936 | V2 (F p 59%, Sb s 26% and Sb p 13%) | C3 (Sb p 56% and F p 21%) | 0.1901, 0.0148, 0.0149 | 0.2961 | 0.0230 | 0.0233 | allowed |
| 5.974 | V4 (F p 58%, Sb s 27% and Sb p 13%) | C2 (Sb p 59% and F p 21%) | 0.0000, 0.0135, 0.0024 | 0.0001 | 0.0211 | 0.0037 | weak |
| 6.022 | V5 (F p 60%, Sb s 26% and Sb p 12%) | C1 (Sb p 59% and F p 19%) | 0.0114, 0.0066, 0.0007 | 0.0180 | 0.0104 | 0.0011 | weak |
| 6.055 | V1 (F p 60%, Sb s 26% and Sb p 12%) | C4 (Sb p 49%, F p 20% and Ga s 18%) | 0.0138, 0.0350, 0.0096 | 0.0219 | 0.0556 | 0.0152 | allowed |

At (0, 0.5, -0.5):

| ΔE (eV) | From | To | r² along x, y, z (Å²) | f along x | f along y | f along z | Kind |
| --- | --- | --- | --- | --- | --- | --- | --- |
| 5.230 | V1 (F p 56%, Sb s 27% and Sb p 15%) | C1 (Sb p 36%, Ga s 35%, F p 16% and F s 11%) | 0.0000, 0.1062, 0.0678 | 0.0000 | 0.1458 | 0.0930 | allowed |
| 5.411 | V2 (F p 60%, Sb s 24% and Sb p 13%) | C1 (Sb p 36%, Ga s 35%, F p 16% and F s 11%) | 0.0402, 0.0000, 0.0000 | 0.0571 | 0.0000 | 0.0000 | allowed |
| 5.569 | V3 (F p 65%, Sb s 22% and Sb p 12%) | C1 (Sb p 36%, Ga s 35%, F p 16% and F s 11%) | 0.0000, 0.2629, 0.0441 | 0.0000 | 0.3843 | 0.0644 | allowed |
| 5.754 | V4 (F p 69% and Sb s 20%) | C1 (Sb p 36%, Ga s 35%, F p 16% and F s 11%) | 0.0061, 0.0000, 0.0000 | 0.0092 | 0.0000 | 0.0000 | weak |
| 5.781 | V1 (F p 56%, Sb s 27% and Sb p 15%) | C2 (Sb p 59% and F p 19%) | 0.0000, 0.0113, 0.2660 | 0.0000 | 0.0171 | 0.4035 | allowed |
| 5.863 | V5 (F p 67% and Sb s 20%) | C1 (Sb p 36%, Ga s 35%, F p 16% and F s 11%) | 0.0000, 0.1859, 0.2010 | 0.0000 | 0.2860 | 0.3094 | allowed |
| 5.882 | V1 (F p 56%, Sb s 27% and Sb p 15%) | C3 (Sb p 68% and F p 20%) | 0.0237, 0.0000, 0.0000 | 0.0366 | 0.0000 | 0.0000 | weak |
| 5.961 | V2 (F p 60%, Sb s 24% and Sb p 13%) | C2 (Sb p 59% and F p 19%) | 0.0092, 0.0000, 0.0000 | 0.0144 | 0.0000 | 0.0000 | weak |
| 6.063 | V2 (F p 60%, Sb s 24% and Sb p 13%) | C3 (Sb p 68% and F p 20%) | 0.0000, 0.0049, 0.3500 | 0.0000 | 0.0078 | 0.5569 | allowed |
| 6.119 | V3 (F p 65%, Sb s 22% and Sb p 12%) | C2 (Sb p 59% and F p 19%) | 0.0000, 0.0754, 0.3502 | 0.0000 | 0.1211 | 0.5624 | allowed |
| 6.213 | V1 (F p 56%, Sb s 27% and Sb p 15%) | C4 (Sb p 68% and F p 19%) | 0.0103, 0.0000, 0.0000 | 0.0169 | 0.0000 | 0.0000 | weak |
| 6.221 | V3 (F p 65%, Sb s 22% and Sb p 12%) | C3 (Sb p 68% and F p 20%) | 0.0312, 0.0000, 0.0000 | 0.0510 | 0.0000 | 0.0000 | allowed |

At Γ:

| ΔE (eV) | From | To | r² along x, y, z (Å²) | f along x | f along y | f along z | Kind |
| --- | --- | --- | --- | --- | --- | --- | --- |
| 5.569 | V1 (F p 58%, Sb s 26% and Sb p 15%) | C1 (Sb p 37%, Ga s 34% and F p 17%) | 0.0074, 0.0000, 0.0000 | 0.0108 | 0.0000 | 0.0000 | weak |
| 5.603 | V2 (F p 60%, Sb s 25% and Sb p 14%) | C1 (Sb p 37%, Ga s 34% and F p 17%) | 0.0000, 0.0236, 0.2199 | 0.0000 | 0.0347 | 0.3233 | allowed |
| 5.697 | V1 (F p 58%, Sb s 26% and Sb p 15%) | C2 (Sb p 66% and F p 20%) | 0.0000, 0.2408, 0.1716 | 0.0000 | 0.3601 | 0.2566 | allowed |
| 5.731 | V2 (F p 60%, Sb s 25% and Sb p 14%) | C2 (Sb p 66% and F p 20%) | 0.0005, 0.0001, 0.0000 | 0.0008 | 0.0001 | 0.0000 | forbidden |
| 5.735 | V3+4 (F p 62%, Sb s 24% and Sb p 12%) | C1 (Sb p 37%, Ga s 34% and F p 17%) | 0.0258, 0.0010, 0.5901 | 0.0389 | 0.0015 | 0.8883 | allowed |
| 5.829 | V1 (F p 58%, Sb s 26% and Sb p 15%) | C3 (Sb p 55% and F p 23%) | 0.0000, 0.0002, 0.0000 | 0.0000 | 0.0003 | 0.0000 | forbidden |
| 5.863 | V2 (F p 60%, Sb s 25% and Sb p 14%) | C3 (Sb p 55% and F p 23%) | 0.0000, 0.4721, 0.0298 | 0.0000 | 0.7265 | 0.0459 | allowed |
| 5.863 | V3+4 (F p 62%, Sb s 24% and Sb p 12%) | C2 (Sb p 66% and F p 20%) | 0.0032, 0.0522, 0.3241 | 0.0050 | 0.0803 | 0.4988 | allowed |
| 5.995 | V3+4 (F p 62%, Sb s 24% and Sb p 12%) | C3 (Sb p 55% and F p 23%) | 0.0044, 0.2987, 0.0039 | 0.0070 | 0.4699 | 0.0061 | allowed |
| 6.233 | V1 (F p 58%, Sb s 26% and Sb p 15%) | C4 (Sb p 56%, F p 21% and Ga s 12%) | 0.0000, 0.1191, 0.0687 | 0.0000 | 0.1948 | 0.1124 | allowed |
| 6.267 | V2 (F p 60%, Sb s 25% and Sb p 14%) | C4 (Sb p 56%, F p 21% and Ga s 12%) | 0.0050, 0.0000, 0.0001 | 0.0082 | 0.0000 | 0.0001 | weak |
| 6.399 | V3+4 (F p 62%, Sb s 24% and Sb p 12%) | C4 (Sb p 56%, F p 21% and Ga s 12%) | 0.0601, 0.0265, 0.2032 | 0.1009 | 0.0446 | 0.3413 | allowed |

The lowest transition, at (0, 0.5, -0.5), goes from F p 56%, Sb s 27% and Sb p 15% to Sb p 36%, Ga s 35%, F p 16% and F s 11%. It is allowed, with f = 0.146 along y.

#### The spectrum

These are rows of VASP's imaginary part, every 0.1 eV and then every 0.5, on the 6×3×3 mesh, from just under the gap, before any shift.

```
  frequency dependent IMAGINARY DIELECTRIC FUNCTION (independent particle, no local field effects) density-density
     E(ev)      X         Y         Z        XY        YZ        ZX
    5.000000    0.000000    0.000000    0.000000    0.000000    0.000000    0.000000
    5.100000    0.000000    0.000000    0.000000    0.000000    0.000000    0.000000
    5.200000    0.000000    0.000000    0.000000    0.000000    0.000000    0.000000
    5.300000    0.000000    0.000000    0.000000    0.000000    0.000000    0.000000
    5.400000    0.004212    0.249912    0.328456    0.000755    0.110928   -0.002889
    5.500000    0.474273    2.355255    2.846317    0.010327   -1.406691    0.003270
    5.600000    0.820301    1.428373    3.277471   -0.088110   -0.544571    0.072058
    5.700000    0.735561    1.707291    1.695412    0.026141    0.539668   -0.005966
    5.800000    0.835790    1.551056    2.734179    0.009155    0.121391    0.011321
    5.900000    1.844808    4.690899    5.200362   -0.091044    0.057192    0.090022
    6.000000    1.381405    3.447919    3.634779   -0.028161    1.115172   -0.012714
    6.100000    1.487317    3.057014    3.508761    0.056730    0.079445    0.028194
    6.200000    1.942019    5.627464    5.975407    0.034183   -0.835479    0.051208
    6.300000    0.808109    2.704982    3.216803   -0.039396   -0.700316    0.009152
    6.400000    2.085750    2.831647    6.876141   -0.009029   -0.598768   -0.199155
    6.500000    1.315963    3.538464    4.565603    0.029413   -0.235785   -0.118490
    6.600000    2.384551    3.312178    3.785418    0.005968    0.837501    0.027853
    6.700000    1.463194    3.012867    2.668630   -0.041756    0.774681   -0.012945
    6.800000    2.228437    3.738456    2.855144    0.027802    0.899686    0.057169
    6.900000    1.976961    3.109088    2.665784    0.023433    0.534830   -0.000297
    7.000000    1.794476    3.193605    2.642140   -0.010445    0.629726   -0.038161
    7.100000    1.471479    3.076793    2.379239    0.011928    0.058861   -0.011064
    7.200000    1.773475    3.318585    3.241573   -0.021169    0.084314    0.012508
    7.300000    2.629643    4.600822    3.277129    0.066887    0.853833    0.033570
    7.400000    2.437038    4.900633    2.622492   -0.006252    0.079543   -0.003802
    7.500000    2.792452    3.339211    2.250059    0.046044    0.068722    0.014002
    7.600000    2.687972    3.251251    2.345473   -0.017405    0.181095    0.010337
    7.700000    2.234769    2.644036    2.206047   -0.000418    0.116479    0.016569
    7.800000    2.372849    2.606328    2.653147   -0.017693   -0.012970    0.001803
    7.900000    2.889806    2.367010    2.443206   -0.008276    0.072440   -0.026061
    8.000000    3.036786    2.025034    2.396603    0.018328    0.061296    0.022148
    8.100000    2.933571    2.162690    2.359667    0.003680    0.153827   -0.019964
    8.200000    3.223142    2.165286    2.434024   -0.005814    0.157213   -0.002345
    8.300000    3.060558    1.894652    2.257944   -0.026623    0.035185    0.021828
    8.400000    3.359304    1.902013    2.421119    0.017304    0.140638    0.013205
    8.500000    3.408920    1.798871    2.359248    0.016780    0.141997   -0.003748
    8.600000    3.135624    1.697430    2.129750   -0.009438    0.025871   -0.005309
    8.700000    3.794996    1.812484    2.237640   -0.008738    0.198027    0.006292
    8.800000    3.421133    1.878833    2.200733    0.017489    0.152629    0.030054
    8.900000    3.231447    2.126637    2.485244   -0.008892    0.062876   -0.004706
    9.000000    3.196038    2.057003    2.317159    0.005702    0.094730    0.003377
    9.100000    3.028129    2.019001    2.161860    0.000569    0.045731    0.018901
    9.200000    2.482617    2.227902    2.540571    0.008577   -0.045770    0.012186
    9.300000    2.214498    1.826221    2.103635   -0.001749   -0.012596   -0.026414
    9.400000    2.231247    1.789402    1.989472   -0.000410   -0.097677    0.002314
    9.500000    2.207504    1.829494    2.045090    0.008233    0.001268    0.006013
    9.600000    2.081743    2.021795    2.285245    0.009942   -0.030224    0.005577
    9.700000    2.064194    2.120183    2.135164    0.012382    0.030429   -0.018438
    9.800000    2.061268    2.017028    1.880768   -0.029558   -0.048074   -0.014948
    9.900000    1.746969    1.903610    1.625108   -0.008290   -0.059736   -0.020241
   10.000000    1.706630    1.899634    1.714305    0.013087   -0.069281    0.037217
   10.100000    1.695247    1.716863    1.811356    0.000187   -0.113025    0.000946
   10.200000    1.727372    1.759348    1.622664   -0.002552   -0.061396    0.019497
   10.300000    1.678980    1.598858    1.607929    0.000948   -0.085613   -0.004620
   10.400000    1.592127    1.585221    1.354439   -0.012699   -0.042889   -0.007575
   10.500000    1.507789    1.450028    1.353373    0.002909   -0.036860   -0.009189
   10.600000    1.674104    1.366889    1.512289    0.006374   -0.081171    0.005530
   10.700000    1.491422    1.310248    1.336647   -0.010565   -0.050626   -0.001126
   10.800000    1.536544    1.448680    1.349478    0.002125   -0.041900    0.035088
   10.900000    1.600587    1.425946    1.181342   -0.000412   -0.056874   -0.006379
   11.000000    1.436985    1.492947    1.305383   -0.028624    0.017769    0.015428
   11.100000    1.155539    1.292608    1.170355   -0.001062   -0.003609   -0.000886
   11.200000    1.285132    1.432372    1.176450   -0.017566   -0.054062   -0.010862
   11.300000    1.358214    1.255687    0.989424    0.014651    0.000776   -0.001171
   11.400000    1.249781    1.203764    1.038226    0.017920    0.001751   -0.002499
   11.500000    1.358626    1.124780    1.131078   -0.010884    0.094801    0.004201
   11.600000    1.231977    1.103743    0.980489   -0.012378    0.004851    0.020966
   11.700000    1.230743    0.939839    0.950164    0.006111    0.046919   -0.002585
   11.800000    1.068774    1.026402    0.878867   -0.004041   -0.005784    0.009702
   11.900000    1.112069    0.855542    0.766399    0.021127    0.016480    0.008974
   12.000000    1.270746    0.907305    0.839407    0.003902    0.023091   -0.008356
   12.100000    1.067158    0.793628    0.793177    0.005680    0.056196   -0.014354
   12.200000    1.328542    0.769288    0.784637   -0.013444    0.000800   -0.029412
   12.300000    1.127790    0.764489    0.722151    0.008893   -0.065243    0.003544
   12.400000    1.241671    0.668167    0.635506    0.008940   -0.096148    0.004164
   12.500000    1.249620    0.603335    0.572685   -0.018116   -0.041942    0.028390
   12.600000    1.302226    0.557144    0.605018   -0.003656   -0.068085    0.002330
   12.700000    1.099996    0.627143    0.564213   -0.007298   -0.041680   -0.008661
   12.800000    1.158370    0.646888    0.730742   -0.000308   -0.034506    0.011276
   12.900000    0.825467    0.682087    0.709278   -0.003224   -0.005254    0.003963
   13.000000    0.831932    0.731401    0.669662   -0.006774   -0.052058   -0.014936
   13.100000    0.959639    0.808702    0.759599   -0.002580   -0.021724   -0.012663
   13.200000    0.894120    0.848167    0.764485   -0.010902   -0.014778    0.003330
   13.300000    0.931673    0.917640    0.886297    0.008043    0.024699    0.003461
   13.400000    0.840403    0.898515    0.778856    0.003194    0.055607    0.004112
   13.500000    0.909928    0.958536    1.022786   -0.002071   -0.102686   -0.004250
   13.600000    0.710616    0.733815    0.783977    0.012139   -0.014675   -0.001498
   13.700000    0.989700    0.853650    0.934041    0.002817   -0.011777   -0.003047
   13.800000    1.077397    0.906345    0.894551    0.003356    0.004124    0.010751
   13.900000    0.897537    0.846928    0.821544    0.003552    0.016203    0.002780
   14.000000    0.957142    1.010077    0.910986    0.018208   -0.020734   -0.004561
   14.100000    0.878814    1.262298    1.027856    0.020873    0.060720    0.009676
   14.200000    0.826588    1.105388    0.941383   -0.006343   -0.025447   -0.000750
   14.300000    0.808008    1.103700    0.855311   -0.018391    0.039243   -0.016240
   14.400000    0.825349    1.553939    1.066396   -0.022433   -0.068840    0.012067
   14.500000    0.929490    1.289974    0.937534   -0.008046    0.087841   -0.000845
   14.600000    0.849326    1.188662    0.853375    0.015299    0.031221    0.000838
   14.700000    0.868613    1.257181    1.097748    0.018354    0.015648   -0.004324
   14.800000    0.938140    1.209077    0.992055    0.009678   -0.008227   -0.016702
   14.900000    0.923021    1.265480    1.133902   -0.014834   -0.074066    0.001306
   15.000000    1.022922    1.147109    1.080758    0.023635   -0.090467   -0.007555
   15.100000    1.103756    1.139906    1.256582    0.006163   -0.077635    0.000933
   15.200000    1.342857    1.314405    1.188714   -0.031465   -0.041615   -0.007843
   15.500000    1.323607    1.069202    1.030192   -0.004859    0.079240    0.008465
   16.000000    1.218821    1.134391    1.394872   -0.009379    0.045958    0.024496
   16.500000    1.105399    1.204275    1.069468   -0.003911    0.139930    0.004250
   17.000000    1.257527    1.135871    1.027945   -0.013120   -0.002430    0.003043
   17.500000    1.279362    1.219987    1.236749   -0.008267   -0.013394   -0.009707
   18.000000    1.355211    1.096880    1.272443    0.012458   -0.003988    0.005199
   18.500000    1.246118    1.205643    1.176346   -0.040474   -0.036907   -0.020137
   19.000000    1.332191    1.180981    1.128920   -0.004382   -0.067364    0.008154
   19.500000    1.130055    1.183846    1.153172   -0.034135   -0.094423   -0.006055
   20.000000    0.913165    1.028395    1.022126    0.003832   -0.059090   -0.001580
   20.500000    0.891136    1.101777    1.119984   -0.001318   -0.013941   -0.010098
   21.000000    0.817940    0.957590    1.052269    0.004456    0.000596    0.001536
   21.500000    0.812892    1.020236    0.933323   -0.009341   -0.032133    0.017092
   22.000000    0.802195    0.832049    0.979873   -0.003350   -0.096557    0.000361
   22.500000    0.767383    0.864893    0.870340    0.004471   -0.056446    0.008712
   23.000000    0.719278    0.790862    0.715602    0.015014   -0.013697    0.014980
   23.500000    0.661342    0.705416    0.657309    0.006951   -0.015206   -0.009195
   24.000000    0.654324    0.673162    0.666541    0.002468    0.011275    0.004110
```

Every transition under 30 eV was moved up by the 0.953 eV that brings the gap to HSE06's, with its dipole kept, and ε₁ was found again. That takes the mean static permittivity from 2.72 to 2.57, with principal values from 2.45 to 2.66.

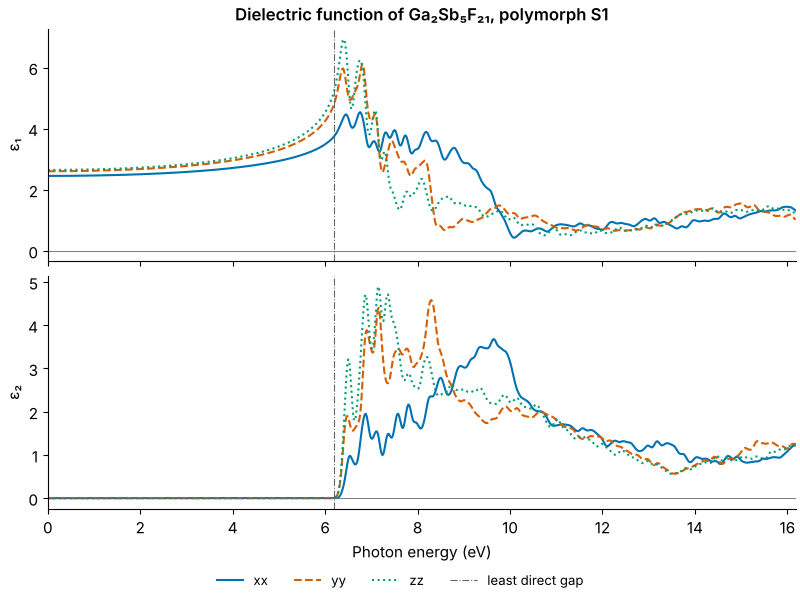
The real (top) and imaginary (bottom) diagonal parts of the dielectric tensor from independent transitions in r²SCAN+rVV10, moved up by 0.95 eV to HSE06's gap, smoothed by 0.05 eV.

The table gives the tensor that results, in the axes above, each value as a mean over 0.02 eV. The complex index is n + ik = √ε, the absorption coefficient is α = 4πk/λ, and the reflectance face on is |(√ε − 1)/(√ε + 1)|². In the table n, k and α are those of the mean of the tensor's diagonal, and R is the mean over its three principal polarisations.

| Energy (eV) | ε₁ xx | ε₁ yy | ε₁ zz | ε₁ xy | ε₁ xz | ε₁ yz | ε₂ xx | ε₂ yy | ε₂ zz | ε₂ xy | ε₂ xz | ε₂ yz | n | k | α (1/µm) | R (%) |
| --- | --- | --- | --- | --- | --- | --- | --- | --- | --- | --- | --- | --- | --- | --- | --- | --- |
| 0.0 | 2.45 | 2.61 | 2.65 | 0.00 | 0.00 | 0.02 | 0.00 | 0.00 | 0.00 | 0.00 | 0.00 | 0.00 | 1.603 | 0.000 | 0.00 | 5.4 |
| 0.5 | 2.46 | 2.61 | 2.65 | 0.00 | 0.00 | 0.02 | 0.00 | 0.00 | 0.00 | 0.00 | 0.00 | 0.00 | 1.604 | 0.000 | 0.00 | 5.4 |
| 1.0 | 2.47 | 2.62 | 2.67 | 0.00 | 0.00 | 0.02 | 0.00 | 0.00 | 0.00 | 0.00 | 0.00 | 0.00 | 1.608 | 0.000 | 0.00 | 5.4 |
| 1.5 | 2.48 | 2.64 | 2.69 | 0.00 | 0.00 | 0.02 | 0.00 | 0.00 | 0.00 | 0.00 | 0.00 | 0.00 | 1.614 | 0.000 | 0.00 | 5.5 |
| 2.0 | 2.51 | 2.68 | 2.73 | 0.00 | 0.00 | 0.02 | 0.00 | 0.00 | 0.00 | 0.00 | 0.00 | 0.00 | 1.624 | 0.000 | 0.00 | 5.7 |
| 2.5 | 2.54 | 2.72 | 2.77 | 0.00 | 0.00 | 0.02 | 0.00 | 0.00 | 0.00 | 0.00 | 0.00 | 0.00 | 1.636 | 0.000 | 0.00 | 5.8 |
| 3.0 | 2.58 | 2.78 | 2.84 | 0.00 | 0.00 | 0.02 | 0.00 | 0.00 | 0.00 | 0.00 | 0.00 | 0.00 | 1.653 | 0.000 | 0.00 | 6.1 |
| 3.5 | 2.64 | 2.86 | 2.92 | 0.00 | 0.00 | 0.02 | 0.00 | 0.00 | 0.00 | 0.00 | 0.00 | 0.00 | 1.675 | 0.000 | 0.00 | 6.4 |
| 4.0 | 2.71 | 2.96 | 3.03 | 0.00 | 0.00 | 0.02 | 0.00 | 0.00 | 0.00 | 0.00 | 0.00 | 0.00 | 1.704 | 0.000 | 0.00 | 6.8 |
| 4.5 | 2.81 | 3.10 | 3.19 | 0.00 | 0.00 | 0.02 | 0.00 | 0.00 | 0.00 | 0.00 | 0.00 | 0.00 | 1.742 | 0.000 | 0.00 | 7.3 |
| 5.0 | 2.94 | 3.30 | 3.42 | 0.00 | 0.00 | 0.02 | 0.00 | 0.00 | 0.00 | 0.00 | 0.00 | 0.00 | 1.795 | 0.000 | 0.00 | 8.1 |
| 5.2 | 3.01 | 3.41 | 3.54 | 0.00 | 0.00 | 0.02 | 0.00 | 0.00 | 0.00 | 0.00 | 0.00 | 0.00 | 1.823 | 0.000 | 0.00 | 8.5 |
| 5.3 | 3.05 | 3.48 | 3.61 | 0.00 | 0.00 | 0.02 | 0.00 | 0.00 | 0.00 | 0.00 | 0.00 | 0.00 | 1.838 | 0.000 | 0.00 | 8.7 |
| 5.4 | 3.09 | 3.54 | 3.69 | 0.00 | 0.00 | 0.01 | 0.00 | 0.00 | 0.00 | 0.00 | 0.00 | 0.00 | 1.856 | 0.000 | 0.00 | 9.0 |
| 5.5 | 3.14 | 3.62 | 3.78 | 0.00 | 0.00 | 0.01 | 0.00 | 0.00 | 0.00 | 0.00 | 0.00 | 0.00 | 1.875 | 0.000 | 0.00 | 9.2 |
| 5.6 | 3.19 | 3.71 | 3.88 | 0.00 | 0.00 | 0.01 | 0.00 | 0.00 | 0.00 | 0.00 | 0.00 | 0.00 | 1.896 | 0.000 | 0.00 | 9.6 |
| 5.7 | 3.25 | 3.81 | 4.00 | 0.00 | 0.00 | 0.00 | 0.00 | 0.00 | 0.00 | 0.00 | 0.00 | 0.00 | 1.921 | 0.000 | 0.00 | 9.9 |
| 5.8 | 3.32 | 3.93 | 4.14 | 0.00 | 0.00 | 0.00 | 0.00 | 0.00 | 0.00 | 0.00 | 0.00 | 0.00 | 1.949 | 0.000 | 0.00 | 10.3 |
| 5.9 | 3.39 | 4.07 | 4.31 | 0.00 | 0.00 | -0.01 | 0.00 | 0.00 | 0.00 | 0.00 | 0.00 | 0.00 | 1.981 | 0.000 | 0.00 | 10.8 |
| 6.0 | 3.49 | 4.24 | 4.52 | 0.00 | 0.00 | -0.03 | 0.00 | 0.00 | 0.00 | 0.00 | 0.00 | 0.00 | 2.021 | 0.000 | 0.00 | 11.4 |
| 6.1 | 3.60 | 4.47 | 4.81 | 0.00 | 0.00 | -0.06 | 0.00 | 0.00 | 0.00 | 0.00 | 0.00 | 0.00 | 2.072 | 0.000 | 0.00 | 12.1 |
| 6.2 | 3.75 | 4.80 | 5.22 | 0.00 | 0.00 | -0.11 | 0.00 | 0.00 | 0.00 | 0.00 | 0.00 | 0.00 | 2.142 | 0.000 | 0.00 | 13.1 |
| 6.3 | 3.98 | 5.44 | 6.03 | 0.00 | 0.00 | -0.24 | 0.00 | 0.13 | 0.15 | 0.00 | 0.00 | 0.10 | 2.269 | 0.020 | 1.28 | 14.9 |
| 6.4 | 4.35 | 6.47 | 7.45 | 0.00 | 0.00 | -1.01 | 0.37 | 1.49 | 1.56 | 0.02 | -0.01 | -0.85 | 2.478 | 0.230 | 14.95 | 18.0 |
| 6.5 | 4.63 | 4.99 | 6.17 | -0.05 | 0.04 | 0.45 | 1.35 | 2.14 | 4.29 | 0.02 | -0.06 | -1.98 | 2.359 | 0.549 | 36.19 | 19.1 |
| 6.6 | 3.98 | 5.21 | 4.64 | 0.02 | 0.00 | 1.25 | 0.78 | 1.46 | 1.12 | 0.01 | 0.00 | 0.39 | 2.163 | 0.259 | 17.33 | 13.8 |
| 6.7 | 4.29 | 5.31 | 6.16 | -0.03 | 0.00 | 0.28 | 0.72 | 1.69 | 2.15 | 0.00 | 0.04 | 0.12 | 2.315 | 0.328 | 22.30 | 16.4 |
| 6.8 | 3.97 | 6.42 | 5.98 | -0.04 | 0.06 | 0.52 | 2.11 | 1.86 | 3.87 | -0.04 | -0.10 | 0.15 | 2.399 | 0.544 | 37.53 | 19.0 |
| 6.9 | 3.06 | 3.88 | 3.15 | 0.07 | -0.06 | 0.59 | 2.24 | 4.13 | 4.93 | 0.03 | 0.08 | 1.27 | 2.051 | 0.919 | 64.27 | 18.7 |
| 7.0 | 3.51 | 3.91 | 3.90 | 0.06 | -0.01 | -0.88 | 1.21 | 3.58 | 3.17 | -0.01 | -0.02 | 0.47 | 2.048 | 0.649 | 46.04 | 16.1 |
| 7.1 | 3.71 | 5.50 | 5.69 | 0.03 | 0.02 | -1.15 | 1.54 | 3.43 | 3.85 | 0.04 | -0.09 | -0.15 | 2.317 | 0.635 | 45.67 | 18.4 |
| 7.2 | 3.02 | 2.07 | 2.07 | -0.06 | -0.02 | -0.16 | 0.82 | 4.01 | 4.27 | 0.05 | 0.01 | -0.87 | 1.767 | 0.858 | 62.60 | 16.7 |
| 7.3 | 4.14 | 2.75 | 3.80 | -0.01 | 0.00 | 0.59 | 1.06 | 2.59 | 4.18 | -0.07 | -0.05 | -0.93 | 1.997 | 0.654 | 48.41 | 16.0 |
| 7.4 | 3.42 | 3.53 | 1.51 | 0.02 | -0.06 | 0.95 | 1.27 | 2.30 | 3.70 | 0.01 | 0.09 | -0.51 | 1.808 | 0.670 | 50.26 | 15.6 |
| 7.5 | 4.20 | 3.18 | 1.74 | -0.01 | 0.02 | 1.45 | 1.39 | 3.40 | 4.12 | 0.00 | 0.01 | 0.71 | 1.910 | 0.777 | 59.10 | 18.1 |
| 7.6 | 3.33 | 3.08 | 1.32 | -0.01 | 0.01 | 0.65 | 2.07 | 3.76 | 3.49 | -0.01 | -0.05 | 0.82 | 1.818 | 0.854 | 65.82 | 17.0 |
| 7.7 | 3.96 | 3.33 | 1.96 | 0.03 | 0.07 | 0.36 | 1.31 | 3.18 | 2.51 | 0.04 | 0.08 | 0.81 | 1.863 | 0.626 | 48.85 | 13.9 |
| 7.8 | 3.72 | 2.78 | 2.30 | -0.04 | -0.05 | 0.02 | 2.36 | 3.36 | 2.96 | 0.04 | 0.04 | 0.73 | 1.878 | 0.770 | 60.89 | 15.7 |
| 7.9 | 3.30 | 2.65 | 2.04 | -0.01 | -0.06 | -0.02 | 1.45 | 2.64 | 2.32 | -0.02 | -0.02 | 0.50 | 1.743 | 0.613 | 49.12 | 12.2 |
| 8.0 | 3.20 | 2.58 | 1.94 | 0.00 | 0.01 | -0.43 | 1.79 | 3.11 | 2.46 | 0.02 | -0.01 | 0.32 | 1.751 | 0.700 | 56.79 | 13.6 |
| 8.1 | 3.73 | 2.92 | 2.64 | -0.02 | 0.01 | -0.04 | 1.58 | 3.51 | 3.02 | -0.02 | -0.02 | 0.02 | 1.898 | 0.712 | 58.48 | 15.3 |
| 8.2 | 4.15 | 3.47 | 1.98 | 0.08 | 0.02 | 0.46 | 2.03 | 4.02 | 3.35 | 0.04 | 0.02 | 0.58 | 1.959 | 0.800 | 66.51 | 17.4 |
| 8.3 | 3.55 | 2.00 | 1.28 | -0.04 | -0.02 | -0.59 | 2.21 | 4.56 | 2.89 | 0.02 | 0.02 | 0.37 | 1.764 | 0.912 | 76.75 | 17.8 |
| 8.4 | 3.73 | 0.51 | 1.41 | -0.01 | -0.01 | -0.26 | 2.35 | 3.67 | 2.35 | -0.03 | -0.01 | 0.10 | 1.620 | 0.861 | 73.31 | 17.1 |
| 8.5 | 3.32 | 0.96 | 1.76 | -0.04 | -0.01 | -0.11 | 2.93 | 3.50 | 2.45 | -0.01 | -0.01 | 0.29 | 1.672 | 0.885 | 76.25 | 16.6 |
| 8.6 | 2.91 | 0.65 | 1.72 | -0.02 | 0.01 | -0.22 | 2.46 | 2.89 | 2.54 | -0.03 | 0.00 | 0.02 | 1.568 | 0.838 | 73.03 | 15.5 |
| 8.7 | 3.28 | 0.92 | 1.93 | -0.01 | -0.02 | -0.21 | 2.43 | 2.72 | 2.75 | -0.02 | -0.01 | 0.06 | 1.639 | 0.803 | 70.80 | 15.2 |
| 8.8 | 3.52 | 0.80 | 1.48 | 0.01 | -0.02 | -0.09 | 2.72 | 2.27 | 2.41 | 0.01 | -0.02 | 0.03 | 1.592 | 0.775 | 69.09 | 14.5 |
| 8.9 | 3.06 | 0.88 | 1.52 | 0.02 | 0.00 | -0.06 | 3.09 | 2.22 | 2.60 | -0.01 | 0.03 | 0.12 | 1.585 | 0.831 | 74.95 | 14.8 |
| 9.0 | 2.85 | 1.04 | 1.61 | 0.00 | -0.02 | -0.02 | 2.95 | 2.30 | 2.58 | 0.02 | -0.01 | 0.12 | 1.585 | 0.823 | 75.05 | 14.4 |
| 9.1 | 2.97 | 1.01 | 1.57 | -0.02 | 0.02 | -0.07 | 3.06 | 2.21 | 2.38 | 0.00 | -0.04 | 0.15 | 1.581 | 0.806 | 74.32 | 14.1 |
| 9.2 | 2.55 | 0.96 | 1.35 | 0.00 | 0.03 | -0.10 | 3.26 | 2.05 | 2.46 | -0.01 | 0.01 | 0.09 | 1.528 | 0.847 | 79.00 | 14.4 |
| 9.3 | 2.60 | 1.02 | 1.44 | 0.03 | 0.00 | -0.07 | 3.59 | 1.85 | 2.54 | -0.03 | 0.05 | 0.11 | 1.556 | 0.856 | 80.65 | 14.4 |
| 9.4 | 2.23 | 1.05 | 1.18 | 0.01 | -0.04 | -0.15 | 3.57 | 1.76 | 2.61 | 0.00 | -0.01 | 0.13 | 1.504 | 0.881 | 83.91 | 14.6 |
| 9.5 | 2.06 | 1.26 | 1.18 | -0.01 | 0.00 | -0.14 | 3.57 | 1.71 | 2.28 | 0.00 | 0.01 | -0.02 | 1.489 | 0.847 | 81.52 | 13.6 |
| 9.6 | 2.03 | 1.45 | 1.26 | 0.00 | 0.00 | 0.01 | 3.86 | 1.93 | 2.23 | 0.00 | -0.05 | 0.13 | 1.531 | 0.873 | 84.94 | 14.3 |
| 9.7 | 1.20 | 1.40 | 1.22 | 0.01 | 0.01 | -0.15 | 3.63 | 1.83 | 2.21 | 0.00 | -0.06 | 0.20 | 1.436 | 0.889 | 87.39 | 14.3 |
| 9.8 | 1.17 | 1.46 | 1.33 | -0.02 | 0.00 | -0.27 | 3.74 | 2.11 | 2.43 | 0.04 | 0.01 | 0.12 | 1.480 | 0.933 | 92.69 | 15.6 |
| 9.9 | 1.01 | 1.38 | 1.11 | -0.01 | 0.01 | -0.19 | 3.62 | 2.20 | 2.49 | -0.04 | 0.02 | 0.16 | 1.444 | 0.959 | 96.26 | 16.1 |
| 10.0 | 0.59 | 1.23 | 1.04 | 0.00 | 0.00 | -0.27 | 3.18 | 1.92 | 2.14 | -0.01 | 0.00 | 0.01 | 1.331 | 0.907 | 91.90 | 14.9 |
| 10.1 | 0.41 | 1.27 | 1.10 | 0.01 | 0.00 | -0.31 | 2.63 | 2.00 | 2.31 | 0.01 | 0.03 | -0.06 | 1.307 | 0.885 | 90.62 | 14.8 |
| 10.2 | 0.54 | 0.90 | 0.69 | -0.02 | -0.02 | -0.14 | 2.40 | 2.07 | 2.25 | 0.02 | 0.00 | -0.24 | 1.236 | 0.906 | 93.64 | 15.1 |
| 10.3 | 0.66 | 1.07 | 0.85 | 0.00 | 0.00 | -0.13 | 2.35 | 1.98 | 2.16 | 0.00 | -0.01 | -0.17 | 1.262 | 0.857 | 89.42 | 13.8 |
| 10.4 | 0.65 | 1.11 | 0.82 | 0.01 | 0.00 | 0.02 | 2.24 | 1.93 | 2.13 | 0.01 | 0.02 | -0.04 | 1.251 | 0.838 | 88.35 | 13.4 |
| 10.5 | 0.66 | 1.21 | 0.96 | -0.01 | -0.01 | -0.08 | 2.00 | 1.82 | 2.02 | -0.01 | 0.04 | -0.01 | 1.247 | 0.781 | 83.08 | 12.0 |
| 10.6 | 0.73 | 1.14 | 0.62 | 0.00 | -0.02 | -0.05 | 1.95 | 1.92 | 2.14 | 0.03 | -0.03 | -0.02 | 1.225 | 0.819 | 87.98 | 13.0 |
| 10.7 | 0.71 | 0.98 | 0.49 | -0.03 | 0.01 | -0.11 | 1.96 | 1.93 | 1.92 | 0.00 | -0.03 | -0.01 | 1.182 | 0.819 | 88.81 | 13.1 |
| 10.8 | 0.60 | 0.87 | 0.51 | 0.01 | 0.00 | -0.11 | 1.80 | 1.91 | 1.69 | 0.00 | -0.01 | 0.01 | 1.133 | 0.793 | 86.77 | 12.6 |
| 10.9 | 0.74 | 0.88 | 0.72 | 0.01 | 0.04 | -0.12 | 1.64 | 1.90 | 1.60 | -0.01 | 0.02 | -0.05 | 1.154 | 0.742 | 81.92 | 11.1 |
| 11.0 | 0.88 | 0.79 | 0.83 | 0.00 | -0.01 | -0.09 | 1.66 | 1.78 | 1.91 | -0.01 | 0.01 | -0.10 | 1.183 | 0.755 | 84.13 | 11.3 |
| 11.1 | 0.92 | 0.82 | 0.54 | 0.01 | 0.00 | -0.03 | 1.70 | 1.69 | 1.69 | 0.00 | -0.01 | -0.11 | 1.143 | 0.739 | 83.19 | 11.1 |
| 11.2 | 0.84 | 0.71 | 0.57 | 0.01 | -0.01 | -0.07 | 1.70 | 1.59 | 1.54 | 0.00 | 0.01 | -0.13 | 1.111 | 0.725 | 82.33 | 10.9 |
| 11.3 | 0.82 | 0.75 | 0.47 | 0.00 | -0.01 | 0.00 | 1.71 | 1.64 | 1.49 | 0.00 | 0.00 | -0.02 | 1.102 | 0.732 | 83.88 | 11.2 |
| 11.4 | 0.79 | 0.65 | 0.59 | 0.01 | 0.00 | -0.04 | 1.60 | 1.57 | 1.37 | -0.01 | 0.00 | -0.04 | 1.081 | 0.700 | 80.83 | 10.3 |
| 11.5 | 0.95 | 0.70 | 0.75 | 0.00 | 0.01 | -0.04 | 1.52 | 1.39 | 1.40 | 0.02 | -0.01 | -0.09 | 1.106 | 0.650 | 75.73 | 9.0 |
| 11.6 | 0.78 | 0.79 | 0.58 | -0.01 | 0.00 | 0.01 | 1.66 | 1.39 | 1.42 | -0.01 | -0.01 | -0.01 | 1.090 | 0.684 | 80.43 | 9.9 |
| 11.7 | 0.90 | 0.92 | 0.65 | 0.01 | 0.02 | 0.02 | 1.63 | 1.47 | 1.40 | 0.00 | 0.02 | -0.07 | 1.125 | 0.667 | 79.05 | 9.3 |
| 11.8 | 0.73 | 0.78 | 0.51 | 0.00 | -0.02 | 0.01 | 1.59 | 1.39 | 1.28 | 0.02 | 0.00 | 0.00 | 1.058 | 0.670 | 80.09 | 9.8 |
| 11.9 | 0.70 | 0.80 | 0.68 | -0.02 | 0.00 | 0.04 | 1.40 | 1.41 | 1.13 | -0.02 | -0.01 | -0.03 | 1.056 | 0.622 | 75.03 | 8.5 |
| 12.0 | 0.64 | 0.69 | 0.60 | 0.02 | 0.00 | -0.03 | 1.43 | 1.37 | 1.33 | 0.00 | 0.00 | 0.03 | 1.040 | 0.661 | 80.41 | 9.5 |
| 12.1 | 0.86 | 0.77 | 0.59 | 0.00 | -0.01 | -0.02 | 1.17 | 1.30 | 1.16 | -0.01 | 0.00 | -0.04 | 1.039 | 0.582 | 71.33 | 7.7 |
| 12.2 | 0.97 | 0.63 | 0.56 | 0.02 | -0.01 | 0.02 | 1.28 | 1.32 | 1.06 | 0.00 | -0.01 | -0.01 | 1.034 | 0.590 | 73.01 | 8.0 |
| 12.3 | 0.86 | 0.62 | 0.72 | 0.00 | 0.00 | 0.02 | 1.38 | 1.20 | 0.98 | 0.02 | -0.01 | -0.01 | 1.031 | 0.576 | 71.81 | 7.5 |
| 12.4 | 0.97 | 0.66 | 0.77 | -0.01 | 0.00 | 0.02 | 1.32 | 1.27 | 1.19 | 0.00 | 0.00 | 0.02 | 1.071 | 0.589 | 74.01 | 7.7 |
| 12.5 | 0.88 | 0.67 | 0.64 | 0.01 | 0.01 | -0.09 | 1.31 | 1.11 | 1.03 | -0.02 | 0.00 | 0.01 | 1.022 | 0.562 | 71.26 | 7.3 |
| 12.6 | 0.91 | 0.66 | 0.70 | 0.01 | -0.01 | -0.02 | 1.33 | 1.09 | 1.00 | -0.01 | 0.01 | -0.01 | 1.030 | 0.553 | 70.64 | 7.0 |
| 12.7 | 0.81 | 0.76 | 0.68 | 0.00 | 0.00 | -0.05 | 1.14 | 1.01 | 0.89 | 0.00 | -0.01 | 0.00 | 1.003 | 0.504 | 64.86 | 6.0 |
| 12.8 | 0.94 | 0.66 | 0.70 | 0.01 | 0.00 | -0.02 | 1.05 | 0.99 | 0.88 | 0.00 | 0.02 | -0.01 | 1.001 | 0.487 | 63.24 | 5.7 |
| 12.9 | 1.04 | 0.80 | 0.84 | -0.01 | -0.02 | -0.02 | 1.07 | 0.87 | 0.78 | 0.01 | 0.00 | -0.03 | 1.041 | 0.436 | 56.97 | 4.5 |
| 13.0 | 0.94 | 0.75 | 0.81 | -0.01 | -0.01 | -0.01 | 1.31 | 0.96 | 0.93 | 0.00 | -0.01 | 0.04 | 1.046 | 0.509 | 67.09 | 5.9 |
| 13.1 | 1.11 | 0.81 | 0.83 | -0.01 | -0.01 | -0.09 | 1.15 | 0.70 | 0.71 | -0.01 | -0.02 | 0.03 | 1.040 | 0.409 | 54.36 | 4.1 |
| 13.2 | 0.85 | 0.83 | 0.80 | 0.01 | 0.03 | -0.10 | 1.43 | 0.90 | 0.83 | -0.01 | -0.02 | -0.07 | 1.039 | 0.507 | 67.81 | 5.9 |
| 13.3 | 1.02 | 0.85 | 0.83 | 0.00 | 0.01 | -0.07 | 1.18 | 0.71 | 0.67 | 0.02 | 0.02 | -0.08 | 1.034 | 0.413 | 55.66 | 4.1 |
| 13.4 | 0.92 | 0.88 | 0.89 | -0.01 | 0.02 | -0.01 | 1.29 | 0.67 | 0.62 | -0.01 | 0.01 | -0.07 | 1.034 | 0.414 | 56.27 | 4.1 |
| 13.5 | 0.84 | 0.97 | 1.01 | 0.01 | -0.02 | -0.03 | 1.23 | 0.58 | 0.53 | 0.00 | 0.03 | -0.04 | 1.040 | 0.376 | 51.47 | 3.6 |
| 13.6 | 0.65 | 1.12 | 1.08 | -0.01 | -0.01 | -0.01 | 1.11 | 0.57 | 0.59 | 0.00 | 0.00 | -0.07 | 1.040 | 0.364 | 50.13 | 3.7 |
| 13.7 | 0.86 | 1.23 | 1.22 | 0.00 | -0.01 | 0.01 | 0.96 | 0.58 | 0.65 | 0.01 | 0.00 | -0.06 | 1.100 | 0.331 | 45.91 | 3.0 |
| 13.8 | 0.72 | 1.28 | 1.21 | 0.00 | -0.01 | 0.01 | 0.98 | 0.71 | 0.73 | 0.01 | 0.00 | 0.01 | 1.096 | 0.368 | 51.53 | 3.7 |
| 13.9 | 0.93 | 1.33 | 1.25 | -0.01 | -0.01 | -0.02 | 0.78 | 0.69 | 0.62 | -0.01 | 0.00 | -0.05 | 1.125 | 0.310 | 43.71 | 2.6 |
| 14.0 | 1.01 | 1.35 | 1.32 | 0.00 | 0.00 | 0.01 | 0.99 | 0.75 | 0.73 | 0.00 | -0.01 | -0.06 | 1.162 | 0.354 | 50.20 | 3.4 |
| 14.1 | 0.91 | 1.34 | 1.27 | 0.00 | 0.01 | 0.02 | 0.93 | 0.81 | 0.81 | 0.00 | -0.01 | -0.03 | 1.146 | 0.371 | 53.04 | 3.6 |
| 14.2 | 1.02 | 1.40 | 1.37 | 0.00 | 0.01 | 0.02 | 0.91 | 0.88 | 0.81 | 0.01 | 0.01 | -0.04 | 1.181 | 0.366 | 52.73 | 3.6 |
| 14.3 | 0.95 | 1.33 | 1.26 | 0.00 | 0.00 | -0.01 | 0.89 | 0.78 | 0.75 | 0.00 | 0.00 | 0.01 | 1.144 | 0.353 | 51.18 | 3.3 |
| 14.4 | 1.05 | 1.34 | 1.38 | 0.00 | -0.01 | -0.06 | 0.82 | 1.00 | 0.88 | -0.01 | 0.01 | -0.07 | 1.183 | 0.381 | 55.61 | 3.7 |
| 14.5 | 0.97 | 1.18 | 1.12 | 0.01 | 0.01 | 0.08 | 0.85 | 0.98 | 1.11 | 0.02 | 0.00 | -0.15 | 1.130 | 0.434 | 63.76 | 4.4 |
| 14.6 | 1.24 | 1.39 | 1.33 | -0.01 | 0.00 | 0.04 | 0.78 | 0.74 | 0.85 | 0.00 | 0.01 | -0.05 | 1.196 | 0.330 | 48.85 | 3.0 |
| 14.7 | 1.15 | 1.44 | 1.26 | -0.01 | 0.01 | 0.07 | 0.97 | 0.94 | 0.99 | 0.01 | 0.00 | 0.02 | 1.201 | 0.402 | 59.93 | 4.1 |
| 14.8 | 1.01 | 1.38 | 1.22 | -0.01 | -0.02 | 0.05 | 0.85 | 0.91 | 0.87 | -0.02 | 0.00 | -0.01 | 1.161 | 0.378 | 56.68 | 3.6 |
| 14.9 | 1.16 | 1.56 | 1.39 | 0.01 | -0.01 | -0.01 | 1.04 | 0.96 | 0.88 | 0.00 | -0.01 | 0.02 | 1.234 | 0.389 | 58.77 | 4.1 |
| 15.0 | 1.06 | 1.57 | 1.34 | 0.00 | 0.00 | 0.05 | 0.81 | 1.02 | 0.92 | 0.00 | 0.01 | -0.05 | 1.211 | 0.379 | 57.55 | 3.8 |
| 15.1 | 1.10 | 1.35 | 1.19 | -0.01 | -0.01 | 0.00 | 0.79 | 1.18 | 0.94 | 0.02 | 0.00 | 0.06 | 1.176 | 0.412 | 63.04 | 4.1 |
| 15.2 | 1.17 | 1.42 | 1.28 | -0.01 | 0.00 | 0.03 | 0.87 | 1.15 | 0.96 | -0.01 | -0.01 | 0.01 | 1.208 | 0.410 | 63.23 | 4.2 |
| 15.3 | 1.26 | 1.58 | 1.40 | -0.01 | 0.01 | -0.01 | 0.87 | 1.25 | 0.96 | -0.02 | 0.00 | 0.05 | 1.257 | 0.408 | 63.22 | 4.4 |
| 15.4 | 1.31 | 1.29 | 1.34 | 0.01 | 0.00 | 0.05 | 0.82 | 1.18 | 0.86 | -0.02 | 0.01 | 0.06 | 1.212 | 0.394 | 61.53 | 4.0 |
| 15.5 | 1.21 | 1.21 | 1.32 | 0.02 | -0.01 | -0.05 | 0.92 | 1.25 | 0.88 | -0.01 | 0.02 | 0.08 | 1.194 | 0.424 | 66.65 | 4.4 |
| 15.6 | 1.31 | 1.27 | 1.54 | 0.01 | -0.01 | -0.06 | 0.95 | 1.31 | 1.05 | 0.01 | -0.01 | 0.04 | 1.251 | 0.441 | 69.69 | 5.0 |
| 15.7 | 1.32 | 1.15 | 1.33 | -0.01 | 0.00 | -0.06 | 0.95 | 1.29 | 1.08 | 0.03 | -0.02 | -0.06 | 1.213 | 0.456 | 72.60 | 5.0 |
| 15.8 | 1.33 | 1.15 | 1.44 | -0.01 | 0.01 | -0.07 | 0.96 | 1.18 | 1.16 | -0.02 | 0.01 | -0.05 | 1.228 | 0.447 | 71.64 | 4.9 |
| 15.9 | 1.48 | 1.15 | 1.36 | 0.00 | -0.01 | -0.02 | 0.98 | 1.22 | 1.12 | 0.01 | -0.01 | -0.05 | 1.237 | 0.448 | 72.15 | 5.0 |
| 16.0 | 1.46 | 1.17 | 1.41 | -0.01 | 0.01 | -0.01 | 1.09 | 1.12 | 1.17 | -0.01 | 0.01 | -0.11 | 1.246 | 0.453 | 73.44 | 5.1 |
| 16.1 | 1.41 | 1.20 | 1.25 | -0.01 | 0.00 | 0.07 | 1.20 | 1.33 | 1.19 | -0.02 | 0.00 | -0.03 | 1.239 | 0.501 | 81.69 | 5.9 |
| 16.5 | 1.18 | 1.09 | 1.11 | 0.00 | -0.02 | 0.05 | 1.36 | 1.05 | 1.02 | -0.03 | 0.00 | 0.08 | 1.169 | 0.490 | 81.87 | 5.4 |
| 17.0 | 1.12 | 1.12 | 1.12 | 0.02 | 0.00 | 0.03 | 1.22 | 1.06 | 1.30 | 0.01 | 0.01 | 0.05 | 1.173 | 0.507 | 87.43 | 5.8 |
| 17.5 | 1.08 | 1.27 | 1.10 | 0.02 | -0.01 | -0.06 | 1.19 | 1.36 | 1.14 | -0.02 | 0.00 | 0.15 | 1.190 | 0.517 | 91.74 | 6.0 |
| 18.0 | 1.07 | 1.09 | 1.08 | 0.00 | -0.01 | -0.12 | 1.31 | 1.24 | 1.10 | -0.02 | -0.01 | -0.02 | 1.163 | 0.523 | 95.47 | 6.1 |
| 18.5 | 0.83 | 0.82 | 0.99 | 0.01 | 0.00 | -0.03 | 1.23 | 1.22 | 1.22 | 0.01 | -0.01 | -0.01 | 1.093 | 0.559 | 104.88 | 6.9 |
| 19.0 | 0.80 | 0.91 | 0.89 | 0.00 | 0.00 | -0.06 | 1.24 | 1.04 | 1.29 | -0.01 | 0.00 | -0.04 | 1.081 | 0.549 | 105.80 | 6.7 |
| 19.5 | 0.81 | 0.79 | 0.83 | 0.01 | 0.02 | -0.09 | 1.22 | 1.14 | 1.18 | -0.01 | 0.00 | -0.02 | 1.058 | 0.557 | 110.02 | 6.9 |
| 20.0 | 0.62 | 0.81 | 0.90 | 0.00 | -0.01 | -0.07 | 1.22 | 1.15 | 1.20 | -0.02 | 0.01 | -0.12 | 1.048 | 0.566 | 114.83 | 7.3 |
| 20.5 | 0.53 | 0.72 | 0.72 | 0.01 | 0.00 | -0.01 | 1.09 | 1.13 | 1.15 | 0.00 | 0.01 | -0.09 | 0.990 | 0.567 | 117.87 | 7.6 |
| 21.0 | 0.57 | 0.68 | 0.74 | -0.01 | 0.00 | 0.02 | 0.90 | 1.03 | 1.03 | 0.00 | -0.01 | -0.06 | 0.962 | 0.514 | 109.35 | 6.5 |
| 21.5 | 0.60 | 0.63 | 0.66 | -0.01 | 0.00 | 0.01 | 0.88 | 1.04 | 1.10 | 0.00 | -0.01 | -0.01 | 0.953 | 0.529 | 115.30 | 6.9 |
| 22.0 | 0.61 | 0.60 | 0.60 | 0.00 | 0.00 | -0.03 | 0.84 | 0.96 | 1.09 | 0.01 | 0.00 | -0.01 | 0.934 | 0.516 | 115.13 | 6.8 |
| 22.5 | 0.64 | 0.52 | 0.62 | 0.01 | -0.01 | -0.04 | 0.84 | 1.02 | 0.95 | 0.00 | 0.01 | -0.03 | 0.922 | 0.508 | 115.75 | 6.7 |
| 23.0 | 0.61 | 0.53 | 0.50 | 0.00 | -0.01 | 0.02 | 0.87 | 0.88 | 0.98 | -0.01 | -0.01 | -0.07 | 0.897 | 0.508 | 118.35 | 7.0 |
| 23.5 | 0.53 | 0.49 | 0.39 | -0.01 | 0.00 | 0.05 | 0.75 | 0.86 | 0.86 | 0.00 | 0.00 | -0.05 | 0.842 | 0.489 | 116.41 | 7.3 |
| 24.0 | 0.56 | 0.48 | 0.44 | 0.00 | -0.01 | 0.01 | 0.72 | 0.78 | 0.72 | 0.01 | 0.00 | -0.03 | 0.831 | 0.445 | 108.29 | 6.4 |
| 24.5 | 0.58 | 0.55 | 0.51 | 0.00 | 0.01 | 0.04 | 0.69 | 0.75 | 0.69 | 0.01 | 0.00 | -0.01 | 0.849 | 0.419 | 104.00 | 5.5 |
| 25.0 | 0.58 | 0.50 | 0.52 | 0.00 | -0.01 | 0.02 | 0.70 | 0.71 | 0.68 | 0.01 | 0.01 | 0.01 | 0.840 | 0.416 | 105.32 | 5.6 |

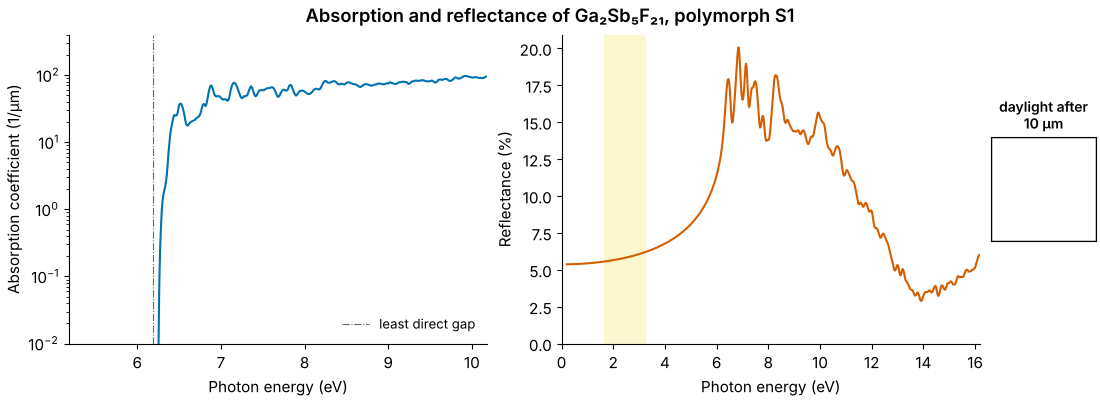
The absorption coefficient of the mean permittivity (left), and the reflectance face on as a mean over polarisations, smoothed by 0.05 eV (middle), moved up by 0.95 eV to HSE06's gap. Yellow marks the visible range. The square is the colour of daylight after 10 µm of the crystal, with no loss to reflection.

Daylight that has passed 10 µm of the crystal has the CIELAB coordinates L* 100, a* 0, b* 0, which is colourless. With no shift it has L* 100, a* 0, b* 0, which is colourless. Daylight and the eye are the CIE's standards, D65 and the observer of 1931.

These are the most prominent peaks of the mean ε₂ between bands below 16 eV, after smoothing by 0.1 eV. The shares are those of the transitions within 0.25 eV of each, by the shells on which they start and end.

| Energy (eV) | ε₂ | Largest shares |
| --- | --- | --- |
| 7.14 | 3.17 | F p → Sb p 33%, Sb s → Sb p 14% and F p → F p 12% |
| 8.28 | 3.15 | F p → Sb p 38%, F p → F p 16% and Sb s → Sb p 10% |

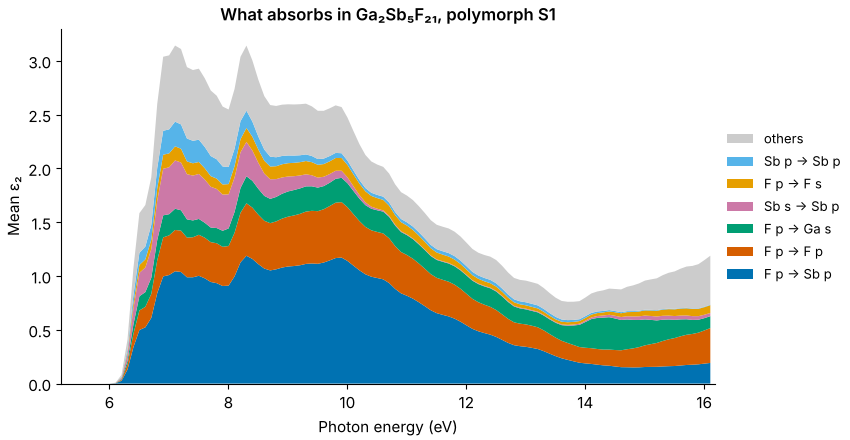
The mean ε₂, moved up by 0.95 eV to HSE06's gap, smoothed by 0.1 eV and split by the shells on which its transitions start and end. The shares are those at the coarser mesh's points, by the states' weights in the atoms' spheres.

#### Energy loss and films

A fast electron loses energy in proportion to −Im(1/ε), which peaks at a plasmon, where ε₁ passes through zero. A peak at which ε₁ stays far from zero comes from transitions between bands, and the main plasmon can lie above the range shown. Local fields, which are left out, move such peaks, and transitions above 30 eV count here only by their static part. The curve is highest near the end of its range, and isn't reliable there, since local fields can damp such a rise strongly and the calculated bands are running out.

A free-standing film of thickness d passes the share |(1 − r²) e^(iδ) / (1 − r² e^(2iδ))|² of the light, with r = (√ε − 1)/(√ε + 1) and δ = 2π √ε d/λ. The table gives it in %, for the mean permittivity.

| Wavelength (nm) | 50 nm | 200 nm | 1000 nm |
| --- | --- | --- | --- |
| 193 | 22.4 | 1.0 | 0.0 |
| 248 | 81.8 | 96.1 | 72.4 |
| 355 | 77.6 | 96.6 | 78.2 |
| 405 | 79.7 | 81.3 | 92.9 |
| 486 | 83.3 | 82.8 | 87.7 |
| 589 | 87.1 | 97.4 | 79.7 |
| 656 | 89.0 | 100.0 | 99.2 |
| 1064 | 95.1 | 82.1 | 99.8 |
| 1550 | 97.6 | 81.6 | 98.8 |
| 2500 | 99.0 | 88.9 | 87.3 |

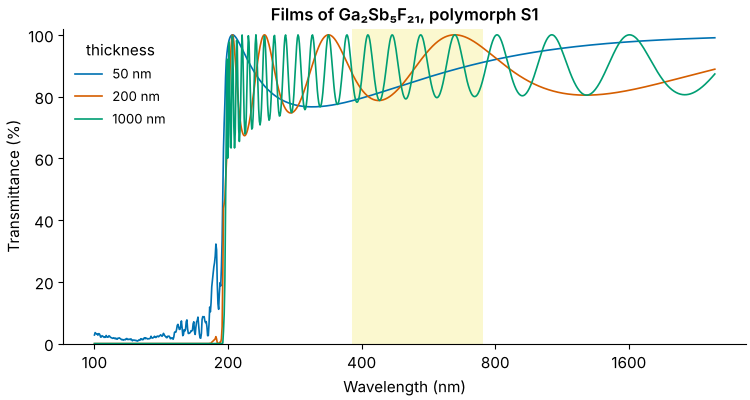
The transmittance of free-standing films of fine grains, with their interference fringes, moved up by 0.95 eV to HSE06's gap. Yellow marks the visible range.

#### Refractive index

Under the gap the principal indices are the roots of the tensor's eigenvalues, and the birefringence is the greatest less the least. The lattice's part, which lowers the index in the infrared, is left out.

| Wavelength (nm) | Least | Middle | Greatest | Mean | Birefringence |
| --- | --- | --- | --- | --- | --- |
| 248 | 1.716 | 1.817 | 1.849 | 1.794 | 0.133 |
| 355 | 1.625 | 1.688 | 1.710 | 1.674 | 0.086 |
| 405 | 1.609 | 1.668 | 1.689 | 1.655 | 0.079 |
| 486 | 1.595 | 1.649 | 1.669 | 1.638 | 0.074 |
| 589 | 1.585 | 1.637 | 1.655 | 1.626 | 0.070 |
| 656 | 1.582 | 1.632 | 1.650 | 1.621 | 0.069 |
| 1064 | 1.572 | 1.619 | 1.637 | 1.610 | 0.065 |
| 1550 | 1.569 | 1.616 | 1.633 | 1.606 | 0.064 |
| 2500 | 1.567 | 1.614 | 1.631 | 1.604 | 0.064 |
| 5000 | 1.567 | 1.613 | 1.630 | 1.603 | 0.063 |

The Abbe number is (n₅₈₉ − 1)/(n₄₈₆ − n₆₅₆) = 0.6258/0.01654 = 38. Infrared phonons and excitons, which are missing, would both lower it.

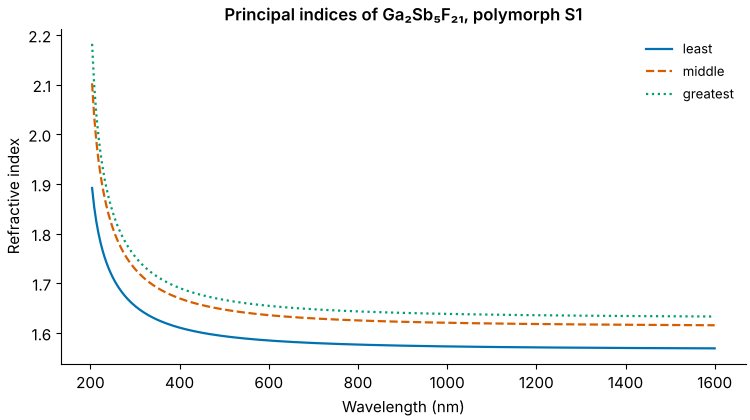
The three principal refractive indices where the crystal doesn't absorb by direct transitions, moved up by 0.95 eV to HSE06's gap. The lattice's part is left out.

Up to 4.64 eV the mean permittivity fits Sellmeier's form n² = 1.5971 + 0.9728 λ²/(λ² − 0.02452), with λ in µm, and misses by 3.2e-04 as a root mean square. From it come the group index, n − λ dn/dλ, and the dispersion of the group velocity, λ³/(2πc²) d²n/dλ². The lattice's part, which turns the dispersion negative in the infrared, is left out.

| Wavelength (nm) | Index | Group index | Dispersion (fs²/mm) |
| --- | --- | --- | --- |
| 355 | 1.675 | 1.849 | 423 |
| 405 | 1.656 | 1.777 | 316 |
| 486 | 1.638 | 1.715 | 226 |
| 589 | 1.626 | 1.675 | 167 |
| 656 | 1.621 | 1.660 | 144 |
| 1064 | 1.610 | 1.623 | 79 |
| 1550 | 1.606 | 1.613 | 53 |
| 2500 | 1.604 | 1.607 | 32 |

#### Excitons

The gap is indirect, so this is the exciton between the two band edges, and not the one that light makes directly. The band structure's run gave the edges' curvatures along x, y and z, as inverse masses in units of the free electron's: 0.672, 0.084, 0.031 for holes and 0.976, 0.913, 1.071 for electrons. Their means are 0.262 and 0.987, so the reduced mass is μ = 1/(0.262 + 0.987) = 0.801. With the electronic permittivity ε = 2.57, the hydrogen model binds an exciton by 13.606 eV × μ/ε² = 1650 meV, at a radius of 0.529 Å × ε/μ = 1.7 Å. That radius is under 8 Å, the least at which the model is trusted here, so the number only says that the exciton is tightly bound.

#### Error bars

Each value was found again from the coarser mesh's spectrum, and with the gap raised by its own error bar. Its error bar is the root of the sum of the two changes' squares. That covers the sampling of the Brillouin zone alone. The last column has each value with r²SCAN+rVV10's own gap, and so shows how much it hangs on the functional. Neither covers excitons, local fields or the lattice's motion.

|  | Finer mesh | Coarser mesh | Gap raised by its error bar | ± | With no shift |
| --- | --- | --- | --- | --- | --- |
| Mean electronic permittivity after the shift | 2.570 | 2.569 | 2.569 | 0.001 | 2.724 |
| Least principal permittivity | 2.453 | 2.452 | 2.453 | 0.002 | 2.587 |
| Greatest principal permittivity | 2.656 | 2.655 | 2.655 | 0.001 | 2.826 |
| Mean index at 589 nm | 1.6258 | 1.6255 | 1.6255 | 0.0005 | 1.6831 |
| Birefringence at 589 nm without local fields | 0.0701 | 0.0701 | 0.0700 | 0.0001 | 0.0834 |
| Abbe number | 37.8 | 37.9 | 37.9 | 0.1 | 28.1 |
| Energy at which absorption first reaches 1 per µm (eV) | 6.294 | 6.301 | 6.299 | 0.009 | 5.344 |
| Absorption 0.5 eV above the least direct gap (1/µm) | 21.27 | 25.82 | 21.31 | 4.55 | 18.16 |
| Absorption 1 eV above the least direct gap (1/µm) | 71.25 | 76.32 | 71.17 | 5.07 | 61.26 |
| Reflectance at 589 nm (%) | 5.68 | 5.68 | 5.68 | 0.01 | 6.48 |

The error bar of HSE06's gaps is the 0.0063 eV between its two meshes, and covers the mesh alone.

#### Limits

The least gap is 0.33 eV under the least direct one, and absorption between the two, which needs a phonon, is left out.

The shift rests on HSE06. Another hybrid can give another gap, which the error bars don't cover.

The exciton's radius is too small for the hydrogen model, so its binding is only a rough size.

Local fields differ between the axes, so they can change the birefringence by far more than its error bar here. A self-consistent response to a field includes them, and this spectrum doesn't.




Further known sources of error: the limited number of empty bands.

## Carrier masses of Ga2Sb5F21 (S1)

The bands are VASP's, in r²SCAN, with a Hubbard U where the polymorph has one.

The values are those of state S1, which stands for the polymorph.

### The bands

The cell, in Å, is the one relaxed in r²SCAN+rVV10, with 28 atoms. Tensors below are in its Cartesian frame, directions in square brackets are the nearest short multiples of its vectors, within 8°, and k-points are fractions of its reciprocal vectors.

```
    4.6826    -0.0036     0.0006
   -2.3401     8.3745    -0.0549
    0.0000    -0.8803    10.2986
```

The density was found in r²SCAN without spin–orbit coupling, in VASP, with plane waves to 500 eV on a 6×3×3 mesh. rVV10, which serves the forces, is left out.

VASP printed these iterations, with the energy, its change and the residuals:

```
       N       E                     dE             d eps       ncg     rms          rms(c)
DAV:   1    -0.288546375770E+03   -0.28855E+03   -0.54326E+00 13990   0.294E+01    0.203E+00
DAV:   2    -0.288553974723E+03   -0.75990E-02   -0.91645E-01 16130   0.112E+01    0.110E+00
DAV:   3    -0.288560182959E+03   -0.62082E-02   -0.16790E-01 16800   0.531E+00    0.992E-01
DAV:   4    -0.288564208179E+03   -0.40252E-02   -0.36395E-02 16800   0.140E+00    0.105E+00
DAV:   5    -0.288565125114E+03   -0.91694E-03   -0.10477E-02 16780   0.454E-01    0.134E+00
DAV:   6    -0.288565998945E+03   -0.87383E-03   -0.68126E-03 14310   0.867E-01    0.131E+00
DAV:   7    -0.288566301756E+03   -0.30281E-03   -0.36026E-03 15640   0.360E-01    0.138E+00
DAV:   8    -0.288566296305E+03    0.54510E-05   -0.14569E-03 11440   0.276E-01    0.143E+00
DAV:   9    -0.288566375329E+03   -0.79024E-04   -0.61719E-04  9310   0.183E-01    0.148E+00
DAV:  10    -0.288566459182E+03   -0.83854E-04   -0.30709E-04  8490   0.166E-01    0.148E+00
DAV:  11    -0.288566522737E+03   -0.63555E-04   -0.16065E-04  7590   0.141E-01    0.142E+00
DAV:  12    -0.288566504201E+03    0.18537E-04   -0.99851E-05  7590   0.129E-01    0.140E+00
DAV:  13    -0.288566486359E+03    0.17841E-04   -0.92383E-05  7560   0.112E-01    0.131E+00
DAV:  14    -0.288566454772E+03    0.31587E-04   -0.67542E-05  7350   0.136E-01    0.120E+00
DAV:  15    -0.288566378576E+03    0.76196E-04   -0.10701E-04  7650   0.120E-01    0.108E+00
DAV:  16    -0.288566192581E+03    0.18600E-03   -0.23129E-04  8300   0.183E-01    0.880E-01
DAV:  17    -0.288565924978E+03    0.26760E-03   -0.61172E-04 10380   0.182E-01    0.660E-01
DAV:  18    -0.288565841238E+03    0.83741E-04   -0.16213E-04  8720   0.136E-01    0.595E-01
DAV:  19    -0.288565667103E+03    0.17414E-03   -0.90792E-05  7350   0.157E-01    0.468E-01
DAV:  20    -0.288565220998E+03    0.44610E-03   -0.43339E-04  8540   0.162E-01    0.198E-01
DAV:  21    -0.288565123176E+03    0.97823E-04   -0.18152E-04  8530   0.144E-01    0.159E-01
DAV:  22    -0.288565050192E+03    0.72984E-04   -0.62322E-05  7150   0.118E-01    0.121E-01
DAV:  23    -0.288564885093E+03    0.16510E-03   -0.75304E-05  7060   0.131E-01    0.280E-02
DAV:  24    -0.288564839367E+03    0.45726E-04   -0.43265E-05  6820   0.115E-01    0.742E-03
DAV:  25    -0.288564828654E+03    0.10713E-04   -0.31284E-05  6730   0.104E-01    0.309E-03
DAV:  26    -0.288564827097E+03    0.15568E-05   -0.27422E-05  6720   0.959E-02
   1 F= -.28856483E+03 E0= -.28856483E+03  d E =-.160972E-18
```

Transport needs the bands' slopes within a few kT of each edge, which a uniform mesh smooths over where a valley is narrow. So the levels were found on a 10×6×4 mesh, and its spacing was then halved, up to three times, wherever a band bends sharply near an edge. That gave 131 distinct k-points, 124 of them on the uniform mesh. 5 valence and 5 conduction bands come within 1.2 eV of the edges, and BoltzTraP2 fitted each by a Fourier series that reaches 92 Å in real space. The density, the levels and the fit took 857 s on 60 CPUs (Intel Xeon).

These are the levels in eV that VASP returned at those k-points, beginning with the nearest to either edge. V1 is the highest valence level and C1 the lowest conduction level.

| k | V3 | V2 | V1 | C1 | C2 | C3 |
| --- | --- | --- | --- | --- | --- | --- |
| (0, 0.5, 0.5) | −0.2506 | −0.0931 | 0.0859 | 5.3529 | 5.8955 | 5.9991 |
| (0.5, 0.5, 0) | −0.0217 | 0.3052 | 0.4199 | 5.8653 | 5.9403 | 6.2779 |
| (0.5, 0, 0) | −0.0208 | 0.3053 | 0.4189 | 5.8645 | 5.9411 | 6.2770 |
| (0.5, 0.333, 0.25) | −0.0054 | 0.3012 | 0.4185 | 5.8695 | 5.9496 | 6.2013 |
| (0.5, 0.167, −0.25) | −0.0048 | 0.3013 | 0.4179 | 5.8698 | 5.9493 | 6.2006 |
| (0.5, 0.5, 0.25) | −0.0093 | 0.3040 | 0.4171 | 5.8714 | 5.9440 | 6.2134 |
| (0.5, 0.333, 0.5) | 0.0045 | 0.2981 | 0.4168 | 5.8926 | 5.9253 | 6.1731 |
| (0.5, 0.167, 0.5) | 0.0048 | 0.2980 | 0.4165 | 5.8915 | 5.9264 | 6.1728 |
| (0.5, 0, 0.25) | −0.0086 | 0.3039 | 0.4162 | 5.8705 | 5.9450 | 6.2122 |
| (0.5, 0.333, 0) | −0.0231 | 0.3107 | 0.4157 | 5.8716 | 5.9317 | 6.2892 |
| (0.5, 0.167, 0) | −0.0227 | 0.3107 | 0.4151 | 5.8712 | 5.9321 | 6.2887 |
| (0.5, 0.333, −0.25) | −0.0080 | 0.3072 | 0.4143 | 5.8757 | 5.9406 | 6.2155 |
| (0.5, 0.5, 0.5) | −0.0005 | 0.3027 | 0.4142 | 5.8794 | 5.9374 | 6.1834 |
| (0.5, 0.167, 0.25) | −0.0079 | 0.3070 | 0.4140 | 5.8743 | 5.9421 | 6.2150 |
| (0.5, 0, 0.5) | 0.0002 | 0.3025 | 0.4135 | 5.8782 | 5.9386 | 6.1827 |
| (0, 0.417, 0.5) | −0.2416 | −0.0859 | 0.0830 | 5.3661 | 5.8418 | 6.0456 |
| (0.05, 0.5, 0.5) | −0.2421 | −0.0842 | 0.0884 | 5.3706 | 5.9009 | 6.0042 |
| (0.05, 0.417, 0.5) | −0.2384 | −0.0813 | 0.0872 | 5.3759 | 5.8753 | 6.0271 |
| (0, 0.5, 0.375) | −0.2211 | −0.0917 | 0.0836 | 5.3764 | 5.8797 | 6.0279 |
| (0.4, −0.167, 0) | −0.0334 | 0.2442 | 0.3910 | 5.8570 | 5.9515 | 6.3179 |
| (0.4, −0.167, −0.25) | −0.0018 | 0.2394 | 0.3884 | 5.8593 | 5.9497 | 6.2695 |
| (0.4, −0.167, 0.25) | 0.0012 | 0.2378 | 0.3881 | 5.8701 | 5.9335 | 6.2698 |
| (0.4, −0.333, 0) | −0.0335 | 0.2464 | 0.3872 | 5.8478 | 5.9658 | 6.3102 |
| (0.4, −0.167, 0.5) | 0.0166 | 0.2327 | 0.3857 | 5.8754 | 5.9318 | 6.2225 |
| (0.4, −0.333, 0.25) | −0.0091 | 0.2449 | 0.3846 | 5.8454 | 5.9762 | 6.2445 |
| (0, 0.417, −0.375) | −0.2388 | −0.0856 | 0.0807 | 5.3908 | 5.8589 | 6.0029 |
| (0.4, −0.333, −0.25) | −0.0006 | 0.2418 | 0.3824 | 5.8781 | 5.9223 | 6.2606 |
| (0.4, 0, 0) | −0.0340 | 0.2499 | 0.3806 | 5.8407 | 5.9778 | 6.3014 |
| (0.4, −0.333, 0.5) | 0.0097 | 0.2405 | 0.3800 | 5.8760 | 5.9312 | 6.2104 |
| (0.4, 0, −0.25) | −0.0145 | 0.2488 | 0.3792 | 5.8384 | 5.9942 | 6.2136 |
| (0.05, 0.5, 0.375) | −0.2200 | −0.0830 | 0.0861 | 5.3944 | 5.8978 | 6.0081 |
| (0.4, 0, 0.25) | −0.0039 | 0.2489 | 0.3738 | 5.8727 | 5.9290 | 6.2491 |
| (0.05, 0.417, −0.375) | −0.2271 | −0.0805 | 0.0850 | 5.4002 | 5.8881 | 5.9997 |
| (0.4, 0, 0.5) | 0.0032 | 0.2477 | 0.3723 | 5.8769 | 5.9304 | 6.1947 |
| (0, 0.333, 0.5) | −0.2135 | −0.0679 | 0.0744 | 5.4026 | 5.7625 | 6.1006 |
| (0.4, 0.5, 0.25) | −0.0215 | 0.2563 | 0.3699 | 5.8329 | 6.0144 | 6.1707 |
| (0.4, 0.5, 0) | −0.0376 | 0.2619 | 0.3670 | 5.8316 | 5.9939 | 6.2913 |
| (0.4, 0.5, 0.5) | −0.0084 | 0.2600 | 0.3609 | 5.8806 | 5.9271 | 6.1664 |
| (0.4, 0.167, −0.25) | −0.0245 | 0.2627 | 0.3607 | 5.8320 | 6.0194 | 6.1552 |
| (0.4, 0.5, −0.25) | −0.0140 | 0.2660 | 0.3577 | 5.8562 | 5.9552 | 6.2214 |
| (0.4, 0.167, 0) | −0.0408 | 0.2734 | 0.3539 | 5.8273 | 6.0024 | 6.2876 |
| (0.4, 0.167, 0.5) | −0.0132 | 0.2650 | 0.3535 | 5.8842 | 5.9218 | 6.1548 |
| (0.1, 0.5, 0.5) | −0.2169 | −0.0578 | 0.0963 | 5.4222 | 5.9109 | 6.0238 |
| (0.4, 0.333, 0.5) | −0.0176 | 0.2691 | 0.3484 | 5.8956 | 5.9073 | 6.1483 |
| (0.4, 0.333, 0.25) | −0.0255 | 0.2748 | 0.3474 | 5.8318 | 6.0176 | 6.1537 |
| (0.4, 0.167, 0.25) | −0.0186 | 0.2762 | 0.3462 | 5.8445 | 5.9786 | 6.1966 |
| (0.4, 0.333, −0.25) | −0.0252 | 0.2815 | 0.3407 | 5.8351 | 6.0066 | 6.1638 |
| (0.4, 0.333, 0) | −0.0456 | 0.2903 | 0.3370 | 5.8230 | 6.0112 | 6.2891 |
| (0, 0.5, 0.25) | −0.1604 | −0.0884 | 0.0759 | 5.4410 | 5.8558 | 6.0864 |
| (0.1, 0.333, 0.5) | −0.2019 | −0.0479 | 0.0918 | 5.4418 | 5.8442 | 6.0790 |
| (0, 0.333, 0.25) | −0.1392 | −0.0671 | 0.0643 | 5.4746 | 5.7690 | 6.0986 |
| (0, 0.333, −0.25) | −0.2047 | −0.0667 | 0.0646 | 5.4798 | 5.8159 | 5.9914 |
| (0.1, −0.333, 0.5) | −0.1621 | −0.0248 | 0.0792 | 5.4922 | 5.7556 | 6.1296 |
| (0.3, −0.167, 0) | −0.0645 | 0.1408 | 0.2803 | 5.7918 | 5.9816 | 6.2187 |
| (0.3, −0.167, 0.25) | −0.0186 | 0.1378 | 0.2761 | 5.7766 | 5.9673 | 6.2919 |
| (0.3, −0.167, −0.25) | −0.0154 | 0.1367 | 0.2755 | 5.7798 | 5.9576 | 6.2886 |
| (0, 0.167, 0.5) | −0.1346 | −0.0266 | 0.0427 | 5.4982 | 5.6547 | 6.1399 |
| (0.1, 0.5, −0.25) | −0.1341 | −0.0534 | 0.0869 | 5.4994 | 5.8933 | 6.1286 |
| (0.3, 0, 0) | −0.0532 | 0.1439 | 0.2719 | 5.7937 | 5.9927 | 6.2280 |
| (0.3, −0.167, 0.5) | 0.0017 | 0.1339 | 0.2709 | 5.7763 | 5.9420 | 6.2793 |
| (0.3, 0, −0.25) | −0.0365 | 0.1449 | 0.2697 | 5.7738 | 6.0162 | 6.2001 |
| (0.1, 0.5, 0.25) | −0.1526 | −0.0514 | 0.0872 | 5.5044 | 5.9186 | 6.0307 |
| (0.3, −0.333, 0) | −0.0503 | 0.1462 | 0.2683 | 5.7941 | 5.9981 | 6.2341 |
| (0.3, −0.333, 0.25) | −0.0425 | 0.1475 | 0.2672 | 5.7755 | 6.0280 | 6.1714 |
| (0.3, 0, 0.25) | −0.0148 | 0.1406 | 0.2640 | 5.7939 | 5.9345 | 6.2602 |
| (0.1, 0.333, 0.25) | −0.1243 | −0.0466 | 0.0823 | 5.5106 | 5.8551 | 6.1347 |
| (0.3, 0, 0.5) | −0.0114 | 0.1428 | 0.2612 | 5.7910 | 5.9271 | 6.2126 |
| (0.3, −0.333, −0.25) | −0.0175 | 0.1448 | 0.2593 | 5.7951 | 5.9361 | 6.2500 |
| (0.3, −0.333, 0.5) | −0.0180 | 0.1473 | 0.2574 | 5.7969 | 5.9204 | 6.1949 |
| (0, 0, 0.5) | −0.0901 | −0.0042 | 0.0131 | 5.5198 | 5.6539 | 6.1484 |
| (0.1, 0.333, −0.25) | −0.1696 | −0.0419 | 0.0830 | 5.5208 | 5.8958 | 6.0013 |
| (0.3, 0.167, −0.25) | −0.0585 | 0.1548 | 0.2495 | 5.7883 | 6.0349 | 6.1242 |
| (0.1, 0.167, 0.5) | −0.1314 | −0.0086 | 0.0667 | 5.5281 | 5.7165 | 6.1434 |
| (0.3, 0.5, 0.25) | −0.0593 | 0.1573 | 0.2450 | 5.7893 | 6.0281 | 6.1305 |
| (0.3, 0.167, 0) | −0.0434 | 0.1603 | 0.2444 | 5.7955 | 6.0265 | 6.2686 |
| (0, 0.167, −0.25) | −0.1645 | −0.0352 | 0.0363 | 5.5340 | 5.7315 | 5.9918 |
| (0.3, 0.167, 0.5) | −0.0421 | 0.1584 | 0.2386 | 5.8098 | 5.9036 | 6.1608 |
| (0.3, 0.5, 0) | −0.0422 | 0.1660 | 0.2375 | 5.7944 | 6.0384 | 6.2746 |
| (0.3, 0.5, 0.5) | −0.0482 | 0.1609 | 0.2352 | 5.8064 | 5.9066 | 6.1561 |
| (0.3, 0.167, 0.25) | −0.0315 | 0.1626 | 0.2337 | 5.7854 | 5.9793 | 6.2081 |
| (0.3, 0.5, −0.25) | −0.0362 | 0.1682 | 0.2277 | 5.7826 | 5.9938 | 6.1946 |
| (0.3, 0.333, 0.5) | −0.0605 | 0.1620 | 0.2276 | 5.7896 | 5.9260 | 6.1537 |
| (0.1, −0.333, −0.25) | −0.1069 | −0.0299 | 0.0707 | 5.5470 | 5.7851 | 6.0847 |
| (0.3, 0.333, −0.25) | −0.0536 | 0.1694 | 0.2244 | 5.7827 | 6.0283 | 6.1579 |
| (0.3, 0.333, 0.25) | −0.0501 | 0.1718 | 0.2211 | 5.7798 | 6.0311 | 6.1627 |
| (0.1, −0.333, 0.25) | −0.1905 | −0.0218 | 0.0716 | 5.5524 | 5.8358 | 5.9964 |
| (0.1, −0.167, 0.5) | −0.0909 | 0.0110 | 0.0463 | 5.5568 | 5.7010 | 6.1509 |
| (0.1, 0, 0.5) | −0.0729 | 0.0203 | 0.0331 | 5.5578 | 5.7103 | 6.1558 |
| (0.3, 0.333, 0) | −0.0404 | 0.1891 | 0.2090 | 5.7905 | 6.0794 | 6.2444 |
| (0, 0.167, 0.25) | −0.1031 | −0.0368 | 0.0328 | 5.5649 | 5.6535 | 6.0324 |
| (0, 0.5, 0) | −0.0918 | −0.0738 | 0.0556 | 5.5684 | 5.8348 | 6.0515 |
| (0.1, 0.167, −0.25) | −0.1700 | −0.0083 | 0.0605 | 5.5692 | 5.8074 | 5.9983 |
| (0, 0, 0.25) | −0.0888 | −0.0282 | 0.0132 | 5.5746 | 5.6604 | 6.0091 |
| (0.1, 0.167, 0.25) | −0.0922 | −0.0185 | 0.0596 | 5.5763 | 5.7438 | 6.0618 |
| (0, 0.333, 0) | −0.0974 | −0.0654 | 0.0454 | 5.5809 | 5.8097 | 5.9719 |
| (0.1, −0.167, 0.25) | −0.1178 | 0.0054 | 0.0441 | 5.5827 | 5.7765 | 6.0093 |
| (0.1, 0, −0.25) | −0.0896 | 0.0069 | 0.0364 | 5.5913 | 5.7537 | 6.0186 |
| (0.2, 0.333, 0.5) | −0.1370 | 0.0367 | 0.1368 | 5.5950 | 5.9371 | 6.0920 |
| (0, 0.167, 0) | −0.1191 | −0.0440 | 0.0206 | 5.5977 | 5.7614 | 5.8922 |
| (0, 0, 0) | −0.1614 | −0.0293 | 0.0027 | 5.6022 | 5.7374 | 5.8681 |
| (0.2, 0.5, 0.5) | −0.1310 | 0.0405 | 0.1357 | 5.6033 | 5.9127 | 6.1088 |
| (0.1, 0, 0.25) | −0.0692 | −0.0001 | 0.0366 | 5.6057 | 5.7195 | 6.0309 |
| (0.1, −0.167, −0.25) | −0.0728 | −0.0061 | 0.0438 | 5.6097 | 5.7076 | 6.0393 |
| (0.1, 0.5, 0) | −0.0808 | −0.0382 | 0.0685 | 5.6154 | 5.8991 | 6.0526 |
| (0.1, 0.333, 0) | −0.0834 | −0.0341 | 0.0648 | 5.6204 | 5.8846 | 6.0181 |
| (0.1, −0.333, 0) | −0.0916 | −0.0229 | 0.0553 | 5.6315 | 5.8497 | 5.9640 |
| (0.1, 0.167, 0) | −0.1002 | −0.0131 | 0.0463 | 5.6368 | 5.8253 | 5.9382 |
| (0.2, −0.167, 0) | −0.0953 | 0.0606 | 0.1347 | 5.7210 | 5.9021 | 6.0289 |
| (0.2, −0.167, 0.25) | −0.0616 | 0.0633 | 0.1340 | 5.6729 | 5.9145 | 6.0835 |
| (0.2, 0, 0) | −0.0903 | 0.0611 | 0.1330 | 5.7223 | 5.9048 | 6.0331 |
| (0.2, 0, −0.25) | −0.0703 | 0.0652 | 0.1328 | 5.6738 | 5.9263 | 6.0707 |
| (0.2, −0.167, −0.25) | −0.0411 | 0.0564 | 0.1327 | 5.6834 | 5.8676 | 6.1090 |
| (0.1, −0.167, 0) | −0.1176 | 0.0007 | 0.0331 | 5.6410 | 5.7976 | 5.9121 |
| (0.1, 0, 0) | −0.1335 | 0.0105 | 0.0230 | 5.6411 | 5.7876 | 5.9044 |
| (0.2, 0.5, 0.25) | −0.1146 | 0.0476 | 0.1321 | 5.6608 | 5.9838 | 6.0617 |
| (0.2, 0.333, 0.25) | −0.0876 | 0.0431 | 0.1285 | 5.6413 | 5.9948 | 6.1515 |
| (0.2, 0.333, −0.25) | −0.1093 | 0.0447 | 0.1318 | 5.6539 | 6.0003 | 6.0687 |
| (0.2, 0, 0.25) | −0.0412 | 0.0563 | 0.1309 | 5.6856 | 5.8610 | 6.1133 |
| (0.2, −0.333, 0.25) | −0.1137 | 0.0656 | 0.1306 | 5.6805 | 5.9495 | 6.0370 |
| (0.2, 0.167, −0.25) | −0.1213 | 0.0630 | 0.1300 | 5.6810 | 5.9491 | 6.0401 |
| (0.2, −0.167, 0.5) | −0.0356 | 0.0641 | 0.1292 | 5.6578 | 5.8460 | 6.1892 |
| (0.2, 0.5, −0.25) | −0.0828 | 0.0454 | 0.1274 | 5.6442 | 5.9752 | 6.1640 |
| (0.2, 0, 0.5) | −0.0415 | 0.0658 | 0.1277 | 5.6613 | 5.8383 | 6.1830 |
| (0.2, 0.167, 0.5) | −0.0914 | 0.0606 | 0.1273 | 5.6522 | 5.8305 | 6.1544 |
| (0.2, −0.333, 0.5) | −0.0806 | 0.0648 | 0.1264 | 5.6616 | 5.8203 | 6.1588 |
| (0.2, −0.333, 0) | −0.0718 | 0.0625 | 0.1253 | 5.7278 | 5.9323 | 6.0629 |
| (0.2, −0.333, −0.25) | −0.0554 | 0.0568 | 0.1249 | 5.6782 | 5.8756 | 6.1273 |
| (0.2, 0.167, 0.25) | −0.0606 | 0.0553 | 0.1239 | 5.6700 | 5.8932 | 6.1338 |
| (0.2, 0.167, 0) | −0.0687 | 0.0629 | 0.1223 | 5.7275 | 5.9439 | 6.0744 |
| (0.2, 0.5, 0) | −0.0598 | 0.0611 | 0.1163 | 5.7202 | 6.0205 | 6.1073 |
| (0.2, 0.333, 0) | −0.0589 | 0.0607 | 0.1153 | 5.7180 | 6.0428 | 6.1099 |

BoltzTraP2 returned 0.4201 eV for the valence band's top and 5.3532 eV for the conduction band's bottom. Their difference is a gap of 4.933 eV, against 4.895 eV in the run that relaxed the cell, which had rVV10 and other settings. A semilocal gap is too narrow, and a hybrid functional widens it by mixing in exact exchange. In separate runs in our DFT code, the dielectric-dependent hybrid of r²SCAN made this state's gap 2.989 eV wider than r²SCAN did, so for transport the two sides were moved that much further apart. That matters only for carriers that heat excites across it, and leaves the masses as they are.

A series can swing between its points, so 40 further k-points beside the edges were calculated and kept out of the fit:

| k | V1 calculated | V1 fitted | C1 calculated | C1 fitted |
| --- | --- | --- | --- | --- |
| (−0.007, 0.326, −0.493) | 0.0730 | 0.0731 | 5.4091 | 5.4091 |
| (−0.005, 0.352, 0.461) | 0.0762 | 0.0764 | 5.3953 | 5.3952 |
| (0.019, 0.286, 0.476) | 0.0689 | 0.0695 | 5.4269 | 5.4287 |
| (0.035, 0.371, 0.398) | 0.0804 | 0.0809 | 5.3965 | 5.3961 |
| (−0.007, 0.493, 0.257) | 0.0765 | 0.0766 | 5.4365 | 5.4362 |
| (−0.005, −0.481, 0.211) | 0.0721 | 0.0719 | 5.4679 | 5.4692 |
| (0.019, 0.453, 0.226) | 0.0735 | 0.0734 | 5.4595 | 5.4593 |
| (0.035, −0.462, 0.148) | 0.0660 | 0.0656 | 5.5202 | 5.5228 |
| (−0.007, 0.493, −0.493) | 0.0860 | 0.0859 | 5.3536 | 5.3536 |
| (−0.005, −0.481, 0.461) | 0.0857 | 0.0856 | 5.3562 | 5.3562 |
| (0.019, 0.453, 0.476) | 0.0857 | 0.0856 | 5.3587 | 5.3588 |
| (0.035, −0.462, 0.398) | 0.0846 | 0.0844 | 5.3838 | 5.3841 |
| (0.093, 0.326, −0.493) | 0.0891 | 0.0892 | 5.4381 | 5.4385 |
| (0.095, 0.352, 0.461) | 0.0916 | 0.0918 | 5.4303 | 5.4299 |
| (0.119, 0.286, 0.476) | 0.0929 | 0.0925 | 5.4831 | 5.4852 |
| (0.135, 0.371, 0.398) | 0.1043 | 0.1044 | 5.4855 | 5.4843 |
| (0.093, 0.493, −0.493) | 0.0950 | 0.0951 | 5.4118 | 5.4117 |
| (0.095, −0.481, 0.461) | 0.0943 | 0.0942 | 5.4223 | 5.4226 |
| (0.119, 0.453, 0.476) | 0.1023 | 0.1022 | 5.4447 | 5.4434 |
| (0.135, −0.462, 0.398) | 0.1027 | 0.1023 | 5.5040 | 5.5039 |
| (0.493, −0.007, 0.007) | 0.4188 | 0.4188 | 5.8646 | 5.8645 |
| (0.495, 0.019, −0.039) | 0.4187 | 0.4187 | 5.8634 | 5.8640 |
| (−0.481, −0.047, −0.024) | 0.4153 | 0.4155 | 5.8630 | 5.8631 |
| (−0.465, 0.038, −0.102) | 0.4153 | 0.4151 | 5.8725 | 5.8686 |
| (0.493, 0.159, −0.493) | 0.4148 | 0.4148 | 5.8897 | 5.8907 |
| (0.495, 0.185, 0.461) | 0.4152 | 0.4152 | 5.8892 | 5.8920 |
| (−0.481, 0.119, 0.476) | 0.4166 | 0.4166 | 5.8868 | 5.8873 |
| (−0.465, 0.205, 0.398) | 0.4180 | 0.4177 | 5.8931 | 5.8887 |
| (0.493, 0.159, −0.243) | 0.4165 | 0.4166 | 5.8655 | 5.8664 |
| (0.495, 0.185, −0.289) | 0.4166 | 0.4165 | 5.8718 | 5.8726 |
| (−0.481, 0.119, −0.274) | 0.4190 | 0.4191 | 5.8799 | 5.8771 |
| (−0.465, 0.205, −0.352) | 0.4185 | 0.4182 | 5.8954 | 5.8875 |
| (0.493, 0.326, 0.257) | 0.4166 | 0.4167 | 5.8669 | 5.8679 |
| (0.495, 0.352, 0.211) | 0.4176 | 0.4176 | 5.8637 | 5.8650 |
| (−0.481, 0.286, 0.226) | 0.4199 | 0.4198 | 5.8788 | 5.8750 |
| (−0.465, 0.371, 0.148) | 0.4180 | 0.4179 | 5.8798 | 5.8746 |
| (0.493, 0.493, 0.007) | 0.4196 | 0.4195 | 5.8646 | 5.8649 |
| (0.495, −0.481, −0.039) | 0.4198 | 0.4198 | 5.8658 | 5.8656 |
| (−0.481, 0.453, −0.024) | 0.4191 | 0.4192 | 5.8650 | 5.8650 |
| (−0.465, −0.462, −0.102) | 0.4117 | 0.4116 | 5.8488 | 5.8534 |

Over all the bands, weighted by how near each level is to its edge, the root mean square miss is 0.7 meV. The series doesn't overshoot the calculated edges.

### Valleys and band edges

A valley is a minimum of a band's distance from the gap. Minima with a barrier of under 15 meV between them count as one valley, which is placed at a point of symmetry if it holds one, and its depth is that of its lowest point. These lie within 0.3 eV of their edge. Copies are those that symmetry makes, less any that are joined in that way, and more copies or bands hold more carriers at the same energy.

| Carriers | k | Depth (eV) | Copies | Bands |
| --- | --- | --- | --- | --- |
| holes | (0.5, 0.5, 0) | 0.000 | 1 | 1 |
| holes | (0.5, 0, 0) | 0.104 | 1 | 1 |
| electrons | (0, 0.5, 0.5) | 0.000 | 1 | 1 |
| electrons | (0, 0.104, 0.333) | 0.277 | 2 | 1 |

The highest valence band is 0.42 eV wide among the calculated points, and the lowest conduction band 0.54 eV.

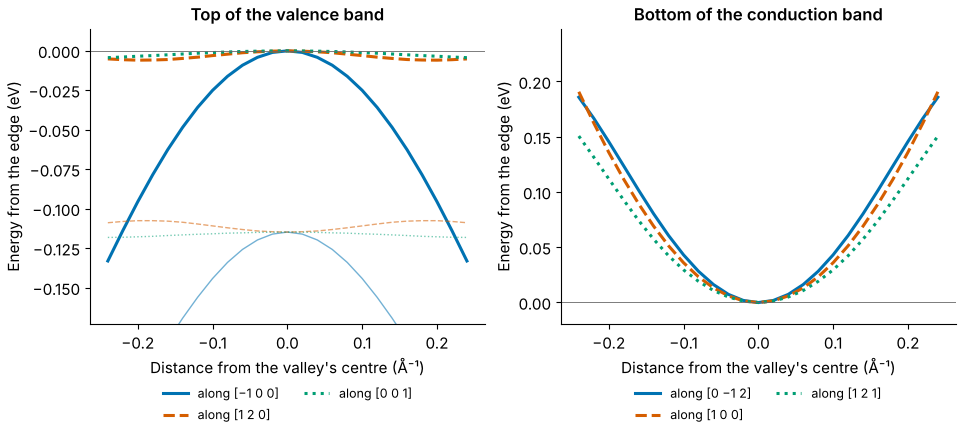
The interpolated bands of Ga2Sb5F21 (S1) near each edge, in r²SCAN, along the three principal axes of that side's conductivity. Thick lines are the band at the edge, and thin ones any of the next three that come into view. The two panels have their own scales.

The band at the holes' edge, in eV from that edge, through k = (0.5, 0.5, 0):

| Distance (Å⁻¹) | Along [−1 0 0] | Along [1 2 0] | Along [0 0 1] |
| --- | --- | --- | --- |
| −0.24 | −0.1332 | −0.0053 | −0.0045 |
| −0.22 | −0.1140 | −0.0058 | −0.0041 |
| −0.20 | −0.0957 | −0.0061 | −0.0036 |
| −0.18 | −0.0786 | −0.0060 | −0.0032 |
| −0.16 | −0.0628 | −0.0057 | −0.0027 |
| −0.14 | −0.0486 | −0.0050 | −0.0022 |
| −0.12 | −0.0360 | −0.0042 | −0.0017 |
| −0.10 | −0.0252 | −0.0032 | −0.0013 |
| −0.08 | −0.0163 | −0.0023 | −0.0009 |
| −0.06 | −0.0093 | −0.0014 | −0.0006 |
| −0.04 | −0.0043 | −0.0008 | −0.0004 |
| −0.02 | −0.0012 | −0.0004 | −0.0003 |
| 0.00 | −0.0002 | −0.0002 | −0.0002 |
| 0.02 | −0.0012 | −0.0004 | −0.0003 |
| 0.04 | −0.0043 | −0.0008 | −0.0004 |
| 0.06 | −0.0093 | −0.0014 | −0.0006 |
| 0.08 | −0.0163 | −0.0023 | −0.0009 |
| 0.10 | −0.0252 | −0.0032 | −0.0013 |
| 0.12 | −0.0360 | −0.0042 | −0.0017 |
| 0.14 | −0.0486 | −0.0050 | −0.0022 |
| 0.16 | −0.0628 | −0.0057 | −0.0027 |
| 0.18 | −0.0786 | −0.0060 | −0.0032 |
| 0.20 | −0.0957 | −0.0061 | −0.0036 |
| 0.22 | −0.1140 | −0.0058 | −0.0041 |
| 0.24 | −0.1332 | −0.0053 | −0.0045 |

Its rise is its mean move away from the gap at ±0.04 Å⁻¹, and a parabola has m/mₑ = 3.81 eV Å² × k² over that rise. These masses are the fitted series' at this one point, and the next section's average over all the warm carriers. A rise that is smaller than the fit's miss of 0.7 meV gives only a rough one.

| Along | Rise (meV) | Mass (mₑ) |
| --- | --- | --- |
| [−1 0 0] | 4.10 | 1.5 |
| [1 2 0] | 0.60 | 10 |
| [0 0 1] | 0.20 | flat |

The band at the electrons' edge, in eV from that edge, through k = (0, 0.5, 0.5):

| Distance (Å⁻¹) | Along [0 −1 2] | Along [1 0 0] | Along [1 2 1] |
| --- | --- | --- | --- |
| −0.24 | 0.1857 | 0.1906 | 0.1505 |
| −0.22 | 0.1666 | 0.1623 | 0.1314 |
| −0.20 | 0.1455 | 0.1358 | 0.1118 |
| −0.18 | 0.1235 | 0.1114 | 0.0925 |
| −0.16 | 0.1014 | 0.0891 | 0.0740 |
| −0.14 | 0.0801 | 0.0689 | 0.0571 |
| −0.12 | 0.0604 | 0.0511 | 0.0421 |
| −0.10 | 0.0429 | 0.0358 | 0.0293 |
| −0.08 | 0.0280 | 0.0230 | 0.0189 |
| −0.06 | 0.0160 | 0.0130 | 0.0106 |
| −0.04 | 0.0071 | 0.0057 | 0.0047 |
| −0.02 | 0.0016 | 0.0012 | 0.0010 |
| 0.00 | −0.0003 | −0.0003 | −0.0003 |
| 0.02 | 0.0016 | 0.0012 | 0.0010 |
| 0.04 | 0.0071 | 0.0057 | 0.0047 |
| 0.06 | 0.0160 | 0.0130 | 0.0106 |
| 0.08 | 0.0280 | 0.0230 | 0.0189 |
| 0.10 | 0.0429 | 0.0358 | 0.0293 |
| 0.12 | 0.0604 | 0.0511 | 0.0421 |
| 0.14 | 0.0801 | 0.0689 | 0.0571 |
| 0.16 | 0.1014 | 0.0891 | 0.0740 |
| 0.18 | 0.1235 | 0.1114 | 0.0925 |
| 0.20 | 0.1455 | 0.1358 | 0.1118 |
| 0.22 | 0.1666 | 0.1623 | 0.1314 |
| 0.24 | 0.1857 | 0.1906 | 0.1505 |

Its rises and masses are found in the same way.

| Along | Rise (meV) | Mass (mₑ) |
| --- | --- | --- |
| [0 −1 2] | 7.40 | 0.82 |
| [1 0 0] | 6.00 | 1.0 |
| [1 2 1] | 5.00 | 1.2 |

### Effective masses

The mass that counts for conduction averages over every valley and band that the carriers occupy. With one time τ between collisions, σ = ne²τ/m, so the calculated σ/τ and n give the tensor 1/m without any knowledge of τ.

For holes at 300 K, BoltzTraP2 returned these densities and conductivities, with σ/τ in 10¹⁶ S/(m s):

| Fermi level into the band (eV) | Holes per cm³ | xx | xy | xz | yy | yz | zz |
| --- | --- | --- | --- | --- | --- | --- | --- |
| −0.280 | 1.17×10¹⁶ | 0.0227 | 0.0000 | 0.0000 | 0.0009 | 0.0001 | 0.0001 |
| −0.260 | 2.54×10¹⁶ | 0.0493 | 0.0001 | 0.0000 | 0.0020 | 0.0002 | 0.0002 |
| −0.240 | 5.51×10¹⁶ | 0.1069 | 0.0002 | 0.0000 | 0.0044 | 0.0004 | 0.0005 |
| −0.220 | 1.19×10¹⁷ | 0.2317 | 0.0004 | 0.0001 | 0.0096 | 0.0009 | 0.0010 |
| −0.200 | 2.59×10¹⁷ | 0.5021 | 0.0008 | 0.0001 | 0.0208 | 0.0019 | 0.0021 |
| −0.180 | 5.61×10¹⁷ | 1.0881 | 0.0018 | 0.0003 | 0.0451 | 0.0040 | 0.0046 |
| −0.160 | 1.22×10¹⁸ | 2.3570 | 0.0039 | 0.0006 | 0.0977 | 0.0088 | 0.0099 |
| −0.140 | 2.63×10¹⁸ | 5.1011 | 0.0084 | 0.0013 | 0.2113 | 0.0189 | 0.0215 |
| −0.120 | 5.68×10¹⁸ | 11.0195 | 0.0181 | 0.0028 | 0.4564 | 0.0408 | 0.0464 |
| −0.100 | 1.22×10¹⁹ | 23.7109 | 0.0385 | 0.0059 | 0.9816 | 0.0876 | 0.0996 |
| −0.080 | 2.61×10¹⁹ | 50.5946 | 0.0802 | 0.0125 | 2.0926 | 0.1856 | 0.2117 |
| −0.060 | 5.48×10¹⁹ | 106.1070 | 0.1601 | 0.0256 | 4.3801 | 0.3838 | 0.4406 |

Between those rows, the 1.0×10¹⁷ holes per cm³ of a net doping of 10¹⁷ have this σ/τ, in the same unit:

```
    0.193933     0.000321     0.000049
    0.000321     0.008037     0.000721
    0.000049     0.000721     0.000817
```

Dividing by ne²/mₑ = 0.2818, also in that unit, gives 1/m in 1/mₑ:

```
    0.68821     0.00114     0.00017
    0.00114     0.02852     0.00256
    0.00017     0.00256     0.00290
```

Its principal masses are 1.5 along [1 0 0], over 30 along [1 2 0] and over 30 along [0 0 1]. The conductivity mass of grains side by side is their harmonic mean, 4.17 mₑ. The Fermi level lies 0.225 eV from the edge, inside the gap, where one parabolic band of free electrons would hold 4.23×10¹⁵ per cm³. The density-of-states mass is therefore (1.00×10¹⁷/4.23×10¹⁵)^(2/3) = 8.23 mₑ.

With four different tenths of the k-points left out of the fit, though never the two at the edges, the conductivity mass is 4.156, 4.186, 4.161 and 4.156. Its largest change, 0.017 mₑ, is taken as the error from the sampling.

For electrons at 300 K, BoltzTraP2 returned these densities and conductivities, with σ/τ in 10¹⁶ S/(m s):

| Fermi level into the band (eV) | Electrons per cm³ | xx | xy | xz | yy | yz | zz |
| --- | --- | --- | --- | --- | --- | --- | --- |
| −0.200 | 1.27×10¹⁶ | 0.0322 | −0.0001 | 0.0000 | 0.0269 | −0.0046 | 0.0332 |
| −0.180 | 2.75×10¹⁶ | 0.0699 | −0.0002 | −0.0001 | 0.0584 | −0.0100 | 0.0720 |
| −0.160 | 5.97×10¹⁶ | 0.1514 | −0.0004 | −0.0002 | 0.1265 | −0.0216 | 0.1561 |
| −0.140 | 1.29×10¹⁷ | 0.3280 | −0.0008 | −0.0004 | 0.2740 | −0.0467 | 0.3380 |
| −0.120 | 2.80×10¹⁷ | 0.7097 | −0.0018 | −0.0008 | 0.5929 | −0.1010 | 0.7313 |
| −0.100 | 6.04×10¹⁷ | 1.5323 | −0.0039 | −0.0017 | 1.2797 | −0.2179 | 1.5788 |
| −0.080 | 1.30×10¹⁸ | 3.2940 | −0.0085 | −0.0037 | 2.7488 | −0.4676 | 3.3927 |
| −0.060 | 2.77×10¹⁸ | 7.0157 | −0.0182 | −0.0076 | 5.8456 | −0.9921 | 7.2208 |
| −0.040 | 5.79×10¹⁸ | 14.6691 | −0.0388 | −0.0152 | 12.1836 | −2.0579 | 15.0760 |
| −0.020 | 1.17×10¹⁹ | 29.6446 | −0.0818 | −0.0279 | 24.4659 | −4.0944 | 30.3805 |
| 0.000 | 2.26×10¹⁹ | 56.6986 | −0.1685 | −0.0453 | 46.2402 | −7.6101 | 57.8058 |
| +0.020 | 4.04×10¹⁹ | 100.6740 | −0.3349 | −0.0632 | 80.4314 | −12.8876 | 101.7580 |
| +0.040 | 6.69×10¹⁹ | 164.6530 | −0.6253 | −0.0741 | 127.2990 | −19.6457 | 164.2450 |

Between those rows, the 1.0×10¹⁷ electrons per cm³ of a net doping of 10¹⁷ have this σ/τ, in the same unit:

```
    0.2538    -0.0006    -0.0003
   -0.0006     0.2121    -0.0361
   -0.0003    -0.0361     0.2616
```

Dividing by ne²/mₑ = 0.2818, also in that unit, gives 1/m in 1/mₑ:

```
    0.901    -0.002    -0.001
   -0.002     0.753    -0.128
   -0.001    -0.128     0.928
```

Its principal masses are 1.0 along [0 −1 2], 1.1 along [1 0 0] and 1.5 along [1 2 1]. The conductivity mass of grains side by side is their harmonic mean, 1.16 mₑ. The Fermi level lies 0.147 eV from the edge, inside the gap, where one parabolic band of free electrons would hold 8.62×10¹⁶ per cm³. The density-of-states mass is therefore (1.00×10¹⁷/8.62×10¹⁶)^(2/3) = 1.10 mₑ.

With four different tenths of the k-points left out of the fit, though never the two at the edges, the conductivity mass is 1.156, 1.158, 1.158 and 1.161. Its largest change, 0.0058 mₑ, is taken as the error from the sampling. BoltzTraP2's four fits and sums, for both carriers, took 16 s on 4 CPUs (Intel Xeon @ 2.80GHz).

Hotter carriers reach further from the edge, where a band is no longer a parabola and other valleys begin:

| Carriers | T (K) | Lightest | Middle | Heaviest | Conductivity mass | Density-of-states mass |
| --- | --- | --- | --- | --- | --- | --- |
| holes | 300 | 1.45 | over 30 | over 30 | 4.17 | 8.23 |
| holes | 600 | 1.62 | over 30 | over 30 | 4.65 | 5.80 |
| holes | 900 | 1.89 | over 30 | over 30 | 5.42 | 4.95 |
| electrons | 300 | 1.00 | 1.11 | 1.46 | 1.16 | 1.10 |
| electrons | 600 | 1.28 | 1.43 | 2.20 | 1.55 | 1.25 |
| electrons | 900 | 1.54 | 2.16 | 3.52 | 2.15 | 1.44 |

### The undoped crystal

A band holds carriers as N = 2(m kT/2πħ²)^(3/2) levels at its edge would, with m the density-of-states mass above. Heat then excites nᵢ = √(N_c N_v) exp(−E_g/2kT) of each kind. The gap is 4.933 + 2.989 = 7.922 eV, with the correction from the dielectric-dependent hybrid of r²SCAN, and is kept at its value for atoms at rest. Hybrids differ in how much exact exchange they mix in, and so in the gap. In the calculation of this polymorph's optics, HSE06 widens it by 5.848 − 4.895 = 0.953 eV. That would multiply nᵢ at 300 K by exp((2.989 − 0.953) eV/2kT), which is about 1.3×10¹⁷, and shows how uncertain nᵢ is.

| T (K) | N_c (per cm³) | N_v (per cm³) | E_g/2kT | nᵢ (per cm³) | Fermi level above the valence top (eV) |
| --- | --- | --- | --- | --- | --- |
| 300 | 2.91×10¹⁹ | 5.93×10²⁰ | 153.22 | 3.77×10⁻⁴⁷ | 4.000 |
| 600 | 9.97×10¹⁹ | 9.90×10²⁰ | 76.61 | 1.68×10⁻¹³ | 4.020 |
| 900 | 2.25×10²⁰ | 1.44×10²¹ | 51.07 | 0.0375 | 4.033 |

### The Hall effect

With one kind of carrier alone, a Hall measurement gives n/r in place of the carriers' density n. With one time between collisions, the factor r is 1 for a single parabolic band, and departs from it where bands are warped or where light and heavy carriers conduct together. The sums were taken on a mesh of 125×63×49. For each carrier, S is the sum of v²(−∂f/∂E) along an axis, in 1/mₑ, and A is that of the slopes times the band's curvature in the plane of two axes, in 1/mₑ². For a field along axis 3, r₃ = A₁₂/(S₁S₂), and likewise for the others. None is given where the carriers would have to move along an axis with a mass over 3, since they would hop. A time that changes with energy would raise r. The fit and these sums took 12 s on 16 CPUs (AMD EPYC).

For electrons, axes 1, 2 and 3 lie along [0 −1 2], [1 0 0] and [1 2 1].

| T (K) | Per cm³ | S₁ | S₂ | S₃ | A₂₃ | A₁₃ | A₁₂ | r₁ | r₂ | r₃ |
| --- | --- | --- | --- | --- | --- | --- | --- | --- | --- | --- |
| 300 | 10¹⁷ | 0.9957 | 0.9005 | 0.6848 | 0.6221 | 0.6964 | 0.9032 | 1.01 | 1.02 | 1.01 |
| 300 | 10¹⁹ | 0.9834 | 0.8965 | 0.6773 | 0.6131 | 0.6815 | 0.8884 | 1.01 | 1.02 | 1.01 |
| 300 | 10²⁰ | 0.8769 | 0.8613 | 0.6041 | 0.5304 | 0.5535 | 0.7655 | 1.02 | 1.05 | 1.01 |
| 600 | 10¹⁷ | 0.6939 | 0.7838 | 0.4612 | 0.4022 | 0.4035 | 0.5936 | 1.11 | 1.27 | 1.09 |
| 600 | 10¹⁹ | 0.6853 | 0.7804 | 0.4548 | 0.3958 | 0.3951 | 0.5848 | 1.12 | 1.28 | 1.09 |
| 600 | 10²⁰ | 0.6121 | 0.7515 | 0.3997 | 0.3429 | 0.3265 | 0.5112 | 1.14 | 1.35 | 1.11 |
| 900 | 10¹⁷ | 0.4521 | 0.6485 | 0.2945 | 0.2479 | 0.2271 | 0.3674 | 1.30 | 1.73 | 1.25 |
| 900 | 10¹⁹ | 0.4476 | 0.6462 | 0.2913 | 0.2449 | 0.2236 | 0.3631 | 1.30 | 1.74 | 1.26 |
| 900 | 10²⁰ | 0.4097 | 0.6266 | 0.2645 | 0.2201 | 0.1945 | 0.3272 | 1.33 | 1.82 | 1.27 |

### Limits

A mass's error bar is its largest change when a tenth of the k-points is left out of the fit. That covers the sampling alone, and not the functional or the model. Spin–orbit coupling is left out of S1, though heavy elements make up much of a band edge in the run that relaxed the cell, so that side's mass is uncertain. No Boltzmann mobility is given for holes. The holes' conductivity mass is over 3 electron masses, so they would go only about an atomic spacing between collisions, and band transport doesn't describe them. No Boltzmann mobility is given for electrons. It would need the static permittivity and the elastic constants of this cell from DFT. Whether the crystal can be doped is a question for its defects.

## Thermoelectric transport in Ga2Sb5F21 (S1)

The bands are VASP's, in r²SCAN, with a Hubbard U where the polymorph has one.

The values are those of state S1, which stands for the polymorph. The bands, and any rates of scattering, are those of the calculation of the carriers.

### From the bands alone

The Seebeck coefficient S is the mean entropy that a carrier takes with it, over its charge. It depends on how the time between collisions changes with energy, and not on its size, so with few carriers, all of one kind, the bands nearly settle it. Rigid bands are filled to each doping. Two simple models show how much it hangs on the scattering: one time for all carriers, and a rate in proportion to the density of states, as sound waves give. σ/τ is the conductivity for each second of that one time. A mean S is tr(σS)/tr σ, in which each direction counts by its conductivity, so off-diagonal terms can put it outside the three entries shown. The second model's rate can turn the sign of S, which is that model's doing and no prediction. Where heat excites about as many carriers as the doping gives, electrons and holes cancel in S, which then hangs on the gap and on the ratio of their times.

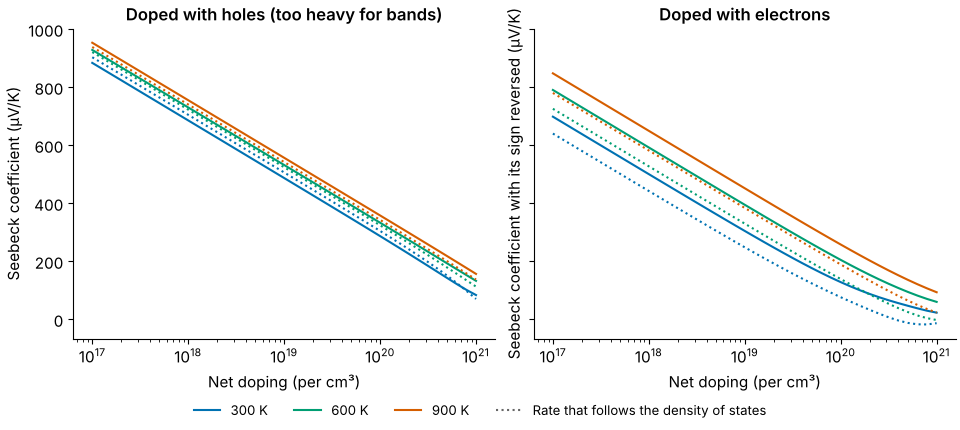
The Seebeck coefficient of Ga2Sb5F21 (S1) from its bands alone, for grains side by side. Solid lines give every carrier the same time between collisions, and dotted ones a rate of scattering in proportion to the density of states. Where the carriers are too heavy for bands, the values are only formal.

With holes, which are too heavy for band transport, so that these are formal values, BoltzTraP2's sums give the following, with S in μV/K:

| T (K) | Net doping per cm³ | Fermi level into the band (eV) | S xx | S yy | S zz | Mean S | Mean S in the second model | σ/τ (S/(m s)) |
| --- | --- | --- | --- | --- | --- | --- | --- | --- |
| 300 | 10¹⁷ | −0.225 | +884 | +881 | +872 | +884 | +903 | 6.76×10¹⁴ |
| 300 | 3×10¹⁷ | −0.196 | +790 | +786 | +777 | +789 | +809 | 2.03×10¹⁵ |
| 300 | 10¹⁸ | −0.165 | +686 | +683 | +674 | +686 | +705 | 6.76×10¹⁵ |
| 300 | 3×10¹⁸ | −0.137 | +591 | +588 | +579 | +591 | +610 | 2.03×10¹⁶ |
| 300 | 10¹⁹ | −0.105 | +487 | +484 | +475 | +487 | +506 | 6.76×10¹⁶ |
| 300 | 3×10¹⁹ | −0.076 | +392 | +389 | +381 | +392 | +411 | 2.03×10¹⁷ |
| 300 | 10²⁰ | −0.043 | +287 | +284 | +278 | +287 | +305 | 6.73×10¹⁷ |
| 300 | 3×10²⁰ | −0.008 | +189 | +186 | +186 | +189 | +203 | 1.99×10¹⁸ |
| 300 | 10²¹ | +0.053 | +84 | +79 | +104 | +84 | +70 | 6.26×10¹⁸ |
| 600 | 10¹⁷ | −0.476 | +929 | +920 | +944 | +929 | +921 | 6.06×10¹⁴ |
| 600 | 3×10¹⁷ | −0.419 | +834 | +826 | +856 | +834 | +827 | 1.82×10¹⁵ |
| 600 | 10¹⁸ | −0.357 | +731 | +722 | +757 | +730 | +723 | 6.06×10¹⁵ |
| 600 | 3×10¹⁸ | −0.300 | +636 | +628 | +665 | +636 | +628 | 1.82×10¹⁶ |
| 600 | 10¹⁹ | −0.237 | +532 | +524 | +562 | +532 | +524 | 6.06×10¹⁶ |
| 600 | 3×10¹⁹ | −0.180 | +437 | +429 | +468 | +437 | +429 | 1.81×10¹⁷ |
| 600 | 10²⁰ | −0.115 | +333 | +325 | +365 | +333 | +324 | 6.02×10¹⁷ |
| 600 | 3×10²⁰ | −0.052 | +238 | +228 | +274 | +237 | +226 | 1.78×10¹⁸ |
| 600 | 10²¹ | +0.035 | +133 | +122 | +186 | +133 | +113 | 5.55×10¹⁸ |
| 900 | 10¹⁷ | −0.742 | +952 | +952 | +1108 | +953 | +939 | 5.20×10¹⁴ |
| 900 | 3×10¹⁷ | −0.657 | +858 | +858 | +1025 | +859 | +844 | 1.56×10¹⁵ |
| 900 | 10¹⁸ | −0.564 | +754 | +754 | +925 | +755 | +741 | 5.20×10¹⁵ |
| 900 | 3×10¹⁸ | −0.479 | +660 | +659 | +831 | +661 | +646 | 1.56×10¹⁶ |
| 900 | 10¹⁹ | −0.385 | +556 | +556 | +728 | +557 | +542 | 5.20×10¹⁶ |
| 900 | 3×10¹⁹ | −0.299 | +461 | +461 | +634 | +462 | +447 | 1.56×10¹⁷ |
| 900 | 10²⁰ | −0.204 | +357 | +357 | +533 | +358 | +343 | 5.15×10¹⁷ |
| 900 | 3×10²⁰ | −0.113 | +261 | +263 | +445 | +263 | +246 | 1.52×10¹⁸ |
| 900 | 10²¹ | +0.002 | +155 | +160 | +366 | +157 | +137 | 4.69×10¹⁸ |

With four different tenths of the k-points left out of the fit, the mean S at 300 K and 10¹⁹ holes per cm³ is +486.7, +487.5, +487.0 and +486.7.

With electrons, BoltzTraP2's sums give the following, with S in μV/K:

| T (K) | Net doping per cm³ | Fermi level into the band (eV) | S xx | S yy | S zz | Mean S | Mean S in the second model | σ/τ (S/(m s)) |
| --- | --- | --- | --- | --- | --- | --- | --- | --- |
| 300 | 10¹⁷ | −0.147 | −708 | −688 | −699 | −698 | −640 | 2.42×10¹⁵ |
| 300 | 3×10¹⁷ | −0.118 | −613 | −593 | −605 | −604 | −546 | 7.27×10¹⁵ |
| 300 | 10¹⁸ | −0.087 | −510 | −490 | −501 | −500 | −442 | 2.42×10¹⁶ |
| 300 | 3×10¹⁸ | −0.058 | −416 | −396 | −407 | −406 | −349 | 7.25×10¹⁶ |
| 300 | 10¹⁹ | −0.025 | −314 | −293 | −305 | −305 | −248 | 2.40×10¹⁷ |
| 300 | 3×10¹⁹ | +0.009 | −226 | −202 | −216 | −215 | −161 | 7.07×10¹⁷ |
| 300 | 10²⁰ | +0.059 | −142 | −110 | −128 | −128 | −76 | 2.20×10¹⁸ |
| 300 | 3×10²⁰ | +0.125 | −91 | −33 | −63 | −68 | −10 | 5.34×10¹⁸ |
| 300 | 10²¹ | +0.225 | −51 | +31 | +17 | −23 | +13 | 9.69×10¹⁸ |
| 600 | 10¹⁷ | −0.357 | −818 | −760 | −781 | −791 | −726 | 1.82×10¹⁵ |
| 600 | 3×10¹⁷ | −0.300 | −724 | −665 | −686 | −696 | −631 | 5.46×10¹⁵ |
| 600 | 10¹⁸ | −0.238 | −620 | −562 | −582 | −592 | −527 | 1.82×10¹⁶ |
| 600 | 3×10¹⁸ | −0.181 | −526 | −467 | −488 | −498 | −433 | 5.45×10¹⁶ |
| 600 | 10¹⁹ | −0.117 | −423 | −364 | −385 | −395 | −330 | 1.80×10¹⁷ |
| 600 | 3×10¹⁹ | −0.058 | −331 | −270 | −291 | −302 | −237 | 5.31×10¹⁷ |
| 600 | 10²⁰ | +0.014 | −235 | −170 | −192 | −205 | −139 | 1.66×10¹⁸ |
| 600 | 3×10²⁰ | +0.093 | −158 | −84 | −105 | −126 | −57 | 4.17×10¹⁸ |
| 600 | 10²¹ | +0.209 | −85 | −34 | −15 | −60 | +2 | 8.79×10¹⁸ |
| 900 | 10¹⁷ | −0.599 | −877 | −817 | −827 | −848 | −780 | 1.31×10¹⁵ |
| 900 | 3×10¹⁷ | −0.513 | −783 | −722 | −732 | −753 | −686 | 3.93×10¹⁵ |
| 900 | 10¹⁸ | −0.420 | −679 | −618 | −629 | −650 | −582 | 1.31×10¹⁶ |
| 900 | 3×10¹⁸ | −0.335 | −584 | −524 | −534 | −555 | −487 | 3.92×10¹⁶ |
| 900 | 10¹⁹ | −0.241 | −481 | −420 | −430 | −452 | −384 | 1.30×10¹⁷ |
| 900 | 3×10¹⁹ | −0.154 | −387 | −327 | −336 | −358 | −290 | 3.85×10¹⁷ |
| 900 | 10²⁰ | −0.054 | −287 | −226 | −234 | −258 | −189 | 1.22×10¹⁸ |
| 900 | 3×10²⁰ | +0.046 | −200 | −143 | −144 | −172 | −102 | 3.23×10¹⁸ |
| 900 | 10²¹ | +0.181 | −111 | −87 | −56 | −93 | −23 | 7.65×10¹⁸ |

With four different tenths of the k-points left out of the fit, the mean S at 300 K and 10¹⁹ electrons per cm³ is −302.9, −303.8, −303.3 and −304.7.

### Limits

The error bar on a Seebeck coefficient from the bands alone is its largest change when a tenth of the k-points is left out of the fit. That covers the sampling alone, and not the functional or the model. Spin–orbit coupling is left out of S1, though heavy elements make up much of a band edge in the run that relaxed the cell, so that side's mass is uncertain. No power factor is given for holes. The holes' conductivity mass is over 3 electron masses, so they would go only about an atomic spacing between collisions, and band transport doesn't describe them. No power factor is given for electrons. It would need the static permittivity and the elastic constants of this cell from DFT. The holes are so heavy that they may hop, and the Seebeck coefficient of a band then doesn't apply. The bands are taken as rigid, and as they are at 0 K. Whether the crystal can be doped so far, or survives these temperatures, isn't decided here.
